# Simulated properties of BaTi4Ge8, polymorph S2 (part 2 of 2)

BaTi4Ge8 is treated as an alloy, with no charges. A structure search gave the polymorphs and their orderings their names. “The learned potential” is the interatomic potential of that search. PET-MAD and PET-OMat are open learned potentials, and are named wherever they're used. These logs supplement a report on the compound, whose other calculations supply the inputs that aren't derived here.

## Surface energies, cleavage and equilibrium shape of BaTi₄Ge₈, polymorph S2

### Set-up

The slabs are cut from polymorph S2, as DFT relaxed it. Miller indices refer to the conventional Cm cell with a = 35.774, b = 3.690 and c = 10.920 Å, α = 90.0°, β = 90.3° and γ = 90.0°.

A face's energy γ is what it costs to make a unit of its area, found from a slab with two faces: γ = (E_slab − N e_crystal)/2A, where the slab has N atoms and A is the area of one side. It sets which faces a crystal shows, where it cleaves, and how much small particles or thin films pay for their surface.

The many faces and cuts are ranked first in PET-MAD, an open machine-learned potential trained on r²SCAN, with the D3 dispersion correction added. The faces tried are the lattice's densest planes and those whose planes of atoms lie furthest apart. Each is cut between every two planes of atoms, through a plane whose atoms can be shared between the two sides, and along the path that breaks the weakest bonds, which needn't be flat. Every slab has the crystal's own composition. The lowest cuts are relaxed with their middle held, first in their own symmetry and then after a random shake of 0.1 Å.

### The ranking in PET-MAD

| Face | Spacing of lattice planes (Å) | Widest empty space between planes of atoms (Å) | Faces of its kind, with their opposites |
| --- | --- | --- | --- |
| (100) | 17.89 | 2.02 | 2 |
| (001) | 10.92 | 1.67 | 2 |
| (2 0 −1) | 9.34 | 0.54 | 2 |
| (201) | 9.30 | 0.54 | 2 |
| (4 0 −1) | 6.93 | 0.83 | 2 |
| (401) | 6.90 | 0.74 | 2 |
| (6 0 −1) | 5.24 | 0.76 | 2 |
| (1 0 −1) | 5.23 | 0.33 | 2 |
| (601) | 5.22 | 0.71 | 2 |
| (101) | 5.21 | 0.38 | 2 |
| (010) | 1.84 | 1.84 | 2 |
| (510) | 3.28 | 0.77 | 4 |

For the cuts that were relaxed the program returned the following, with energies in J/m². Each relaxation has at most 90 steps, and a shake is kept only if it gains over 0.02 J/m² and 4%. A result is rejected if an atom moves over 3 Å, atoms come too close, the slab swells by 2.4 Å or its surface energy falls below −0.03 J/m², which may also drop a real reconstruction. Broken bonds are counted for one surface cell, whose area is given. A bond's cutoff is put in the widest gap among that pair's distances in the crystal, between 1.15 and 1.4 times the shortest, which gives 4.61 Å for Ba–Ba, 3.83 Å for Ba–Ge, 3.02 Å for Ge–Ge, 3.25 Å for Ge–Ti and 4.09 Å for Ti–Ti.

| Face | Atoms | Area (Å²) | Like sides | Broken bonds | Largest move (Å) | As cut | Relaxed | Shaken |
| --- | --- | --- | --- | --- | --- | --- | --- | --- |
| (100) | 78 | 80.6 | no | 24 Ba–Ge, 6 Ba–Ba | 0.73 | 0.884 | 0.764 | 0.764 |
| (100) | 78 | 80.6 | no | 24 Ba–Ge, 4 Ba–Ba | 0.80 | 0.978 | 0.814 | 0.814 |
| (100) | 39 | 40.3 | no | 12 Ba–Ge, 2 Ba–Ba | 0.55 | 0.950 | 0.820 | 0.820 |
| (100) | 39 | 40.3 | no | 12 Ba–Ge, 2 Ba–Ba | 0.74 | 1.003 | 0.853 | 0.853 |
| (510) | 117 | 219.8 | no | 34 Ge–Ti, 15 Ge–Ge, 15 Ba–Ge, 21 Ti–Ti, 3 Ba–Ba | 1.56 | 1.613 | 1.380 | 1.380 |
| (010) | 195 | 390.6 | yes | 42 Ti–Ti, 60 Ge–Ti, 30 Ge–Ge, 24 Ba–Ge, 6 Ba–Ba | 0.93 | 1.675 | 1.391 (cut to 15 steps, as more were rejected) | rejected |
| (510) | 117 | 219.8 | no | 35 Ge–Ti, 15 Ba–Ge, 15 Ge–Ge, 21 Ti–Ti, 3 Ba–Ba | 1.27 | 1.614 | 1.395 | 1.395 |
| (201) | 78 | 77.5 | no | 8 Ti–Ti, 14 Ge–Ti, 4 Ge–Ge, 4 Ba–Ge, 1 Ba–Ba | 0.82 | 1.669 | 1.433 | 1.433 |
| (2 0 −1) | 78 | 77.2 | no | 8 Ti–Ti, 14 Ge–Ti, 4 Ba–Ge, 3 Ge–Ge, 1 Ba–Ba | 0.53 | 1.673 | 1.442 | 1.442 |
| (6 0 −1) | 156 | 274.9 | no | 20 Ba–Ge, 4 Ba–Ba, 20 Ti–Ti, 54 Ge–Ti, 20 Ge–Ge | 2.99 | 1.830 | 1.453 (cut to 40 steps, as more were rejected) | rejected |
| (2 0 −1) | 78 | 77.2 | no | 13 Ge–Ti, 3 Ge–Ge, 4 Ba–Ge, 8 Ti–Ti, 1 Ba–Ba | 0.51 | 1.684 | 1.459 | 1.459 |
| (401) | 78 | 104.4 | no | 12 Ba–Ge, 16 Ge–Ti, 2 Ge–Ge, 8 Ti–Ti, 1 Ba–Ba | 0.46 | 1.641 | 1.488 | 1.488 |
| (4 0 −1) | 156 | 207.9 | no | 16 Ba–Ge, 4 Ba–Ba, 40 Ge–Ti, 8 Ge–Ge, 16 Ti–Ti | 0.95 | 1.722 | 1.499 | 1.499 |
| (510) | 117 | 219.8 | no | 30 Ge–Ti, 15 Ge–Ge, 28 Ba–Ge, 5 Ba–Ba, 21 Ti–Ti | 1.03 | 1.696 | 1.505 | 1.505 |
| (401) | 78 | 104.4 | no | 3 Ge–Ge, 20 Ge–Ti, 8 Ba–Ge, 8 Ti–Ti, 1 Ba–Ba | 0.52 | 1.698 | 1.507 | 1.507 |
| (2 0 −1) | 156 | 154.3 | no | 14 Ti–Ti, 27 Ge–Ti, 6 Ge–Ge, 8 Ba–Ge, 2 Ba–Ba | 0.51 | 1.691 | 1.508 | 1.508 |
| (201) | 156 | 155.0 | no | 30 Ge–Ti, 10 Ge–Ge, 8 Ba–Ge, 12 Ti–Ti, 2 Ba–Ba | 0.62 | 1.665 | 1.513 | 1.513 |
| (401) | 78 | 104.4 | no | 20 Ge–Ti, 3 Ge–Ge, 8 Ba–Ge, 1 Ba–Ba, 8 Ti–Ti | 0.43 | 1.702 | 1.518 | 1.518 |
| (2 0 −1) | 156 | 154.3 | no | 8 Ge–Ge, 28 Ge–Ti, 12 Ti–Ti, 8 Ba–Ge, 2 Ba–Ba | 0.61 | 1.688 | 1.526 | 1.526 |
| (4 0 −1) | 78 | 103.9 | no | 9 Ba–Ge, 2 Ge–Ge, 20 Ge–Ti, 1 Ba–Ba, 8 Ti–Ti | 0.72 | 1.740 | 1.529 | 1.529 |
| (601) | 156 | 276.0 | no | 24 Ba–Ge, 4 Ba–Ba, 54 Ge–Ti, 20 Ti–Ti, 16 Ge–Ge | 0.74 | 1.772 | 1.534 | 1.534 |
| (401) | 156 | 208.8 | no | 8 Ge–Ge, 42 Ge–Ti, 16 Ba–Ge, 16 Ti–Ti, 2 Ba–Ba | 0.51 | 1.749 | 1.540 | 1.540 |
| (6 0 −1) | 78 | 137.5 | no | 27 Ge–Ti, 10 Ti–Ti, 8 Ge–Ge, 10 Ba–Ge, 1 Ba–Ba | 1.88 | 1.771 | 1.579 | 1.579 |
| (6 0 −1) | 156 | 274.9 | no | 28 Ti–Ti, 52 Ge–Ti, 16 Ge–Ge, 20 Ba–Ge, 2 Ba–Ba | 1.24 | 1.841 | 1.582 | 1.520 |
| (201) | 78 | 77.5 | no | 8 Ti–Ti, 13 Ge–Ti, 2 Ge–Ge, 10 Ba–Ge, 1 Ba–Ba | 0.86 | 1.936 | 1.587 | 1.587 |
| (601) | 78 | 138.0 | no | 12 Ba–Ge, 1 Ba–Ba, 27 Ge–Ti, 10 Ti–Ti, 8 Ge–Ge | 0.97 | 1.793 | 1.593 | 1.593 |
| (6 0 −1) | 78 | 137.5 | no | 10 Ti–Ti, 27 Ge–Ti, 8 Ge–Ge, 10 Ba–Ge, 1 Ba–Ba | 1.90 | 1.792 | 1.594 | 1.594 |
| (101) | 78 | 138.2 | no | 10 Ba–Ge, 26 Ge–Ti, 6 Ge–Ge, 14 Ti–Ti, 2 Ba–Ba | 0.65 | 1.855 | 1.598 | 1.598 |
| (2 0 −1) | 78 | 77.2 | no | 8 Ti–Ti, 13 Ge–Ti, 9 Ba–Ge, 2 Ge–Ge, 1 Ba–Ba | 0.52 | 1.845 | 1.604 | 1.604 |
| (101) | 156 | 276.4 | no | 53 Ge–Ti, 11 Ge–Ge, 20 Ba–Ge, 28 Ti–Ti, 4 Ba–Ba | 1.23 | 1.856 | 1.604 | 1.604 |
| (101) | 78 | 138.2 | no | 26 Ge–Ti, 4 Ge–Ge, 10 Ba–Ge, 14 Ti–Ti, 2 Ba–Ba | 0.64 | 1.840 | 1.605 | 1.605 |
| (101) | 78 | 138.2 | no | 27 Ge–Ti, 14 Ti–Ti, 4 Ge–Ge, 10 Ba–Ge, 2 Ba–Ba | 0.70 | 1.855 | 1.611 | 1.611 |
| (601) | 78 | 138.0 | no | 10 Ti–Ti, 27 Ge–Ti, 9 Ge–Ge, 9 Ba–Ge, 1 Ba–Ba | 0.89 | 1.789 | 1.611 | 1.611 |
| (001) | 156 | 132.0 | no | 10 Ba–Ge, 4 Ba–Ba, 12 Ti–Ti, 26 Ge–Ti, 6 Ge–Ge | 0.56 | 1.844 | 1.616 | 1.614 |
| (601) | 78 | 138.0 | no | 20 Ge–Ti, 8 Ti–Ti, 8 Ge–Ge, 14 Ba–Ge, 1 Ba–Ba | 0.52 | 1.725 | 1.617 | 1.617 |
| (2 0 −1) | 78 | 77.2 | no | 6 Ti–Ti, 13 Ge–Ti, 9 Ba–Ge, 2 Ge–Ge, 1 Ba–Ba | 0.73 | 1.835 | 1.626 | 1.626 |
| (1 0 −1) | 156 | 275.7 | no | 54 Ge–Ti, 14 Ge–Ge, 28 Ti–Ti, 20 Ba–Ge, 4 Ba–Ba | 1.74 | 1.891 | 1.646 | 1.645 |
| (001) | 156 | 132.0 | no | 10 Ba–Ge, 4 Ba–Ba, 28 Ge–Ti, 6 Ge–Ge, 12 Ti–Ti | 0.64 | 1.861 | 1.648 | 1.648 |
| (1 0 −1) | 78 | 137.8 | no | 27 Ge–Ti, 6 Ge–Ge, 14 Ti–Ti, 10 Ba–Ge, 2 Ba–Ba | 1.00 | 1.884 | 1.656 | 1.656 |
| (101) | 78 | 138.2 | no | 4 Ge–Ge, 26 Ge–Ti, 12 Ti–Ti, 10 Ba–Ge, 2 Ba–Ba | 0.54 | 1.810 | 1.657 | 1.657 |
| (001) | 78 | 66.0 | no | 8 Ti–Ti, 13 Ge–Ti, 2 Ge–Ge, 6 Ba–Ge, 1 Ba–Ba | 0.53 | 1.933 | 1.657 | 1.658 |
| (1 0 −1) | 78 | 137.8 | no | 12 Ti–Ti, 27 Ge–Ti, 6 Ge–Ge, 8 Ba–Ge, 2 Ba–Ba | 0.52 | 1.793 | 1.659 | 1.659 |
| (1 0 −1) | 78 | 137.8 | no | 14 Ti–Ti, 27 Ge–Ti, 10 Ba–Ge, 2 Ba–Ba, 4 Ge–Ge | 0.65 | 1.900 | 1.669 | 1.669 |
| (1 0 −1) | 78 | 137.8 | no | 9 Ba–Ge, 8 Ge–Ge, 28 Ge–Ti, 14 Ti–Ti, 2 Ba–Ba | 0.69 | 1.898 | 1.684 | 1.684 |
| (1 0 −1) | 78 | 137.8 | no | 4 Ge–Ge, 26 Ge–Ti, 16 Ti–Ti, 15 Ba–Ge, 2 Ba–Ba | 0.50 | 1.953 | 1.826 | 1.826 |
| (101) | 78 | 138.2 | no | 16 Ti–Ti, 26 Ge–Ti, 4 Ge–Ge, 16 Ba–Ge, 2 Ba–Ba | 0.71 | 2.006 | 1.842 | 1.842 |

A face's best cut is its lowest, though a tie within 5% goes to one with like sides, and then to the one with fewest atoms. The whole ranking took 21 minutes on a machine with 16 CPU cores.

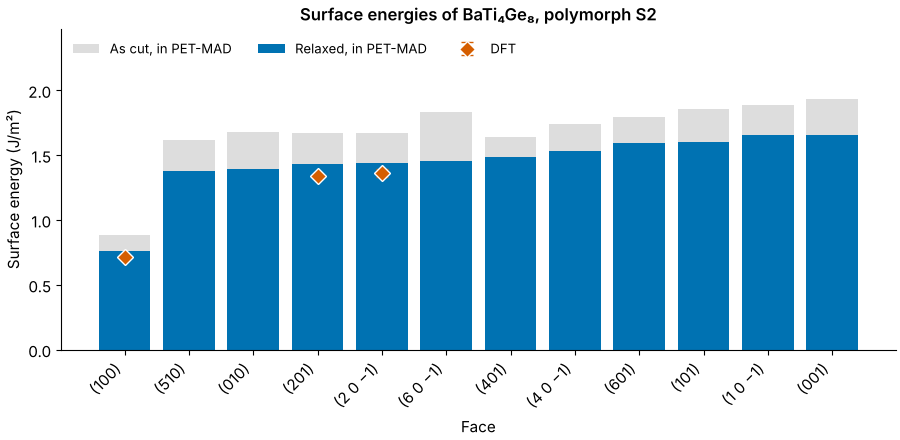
The energy of each face's best cut, before and after relaxing in PET-MAD, and in DFT for the faces that were run there, with their numerical errors where those are larger than the markers.

### The equilibrium shape

By Wulff's construction, the shape of least surface energy for its volume has each face at a distance from the centre in proportion to its γ. A face whose plane lies outside the others' doesn't appear. Where a slab's sides differ, both get their mean energy.

| Face | γ (J/m²) | Share of the area |
| --- | --- | --- |
| (100) | 0.764 | 37% |
| (510) | 1.380 | 18% |
| (010) | 1.391 | 13% |
| (201) | 1.433 | 15% |
| (2 0 −1) | 1.442 | 15% |
| (6 0 −1) | 1.453 | none |
| (401) | 1.488 | none |
| (4 0 −1) | 1.529 | none |
| (601) | 1.593 | none |
| (101) | 1.598 | none |
| (1 0 −1) | 1.656 | none |
| (001) | 1.657 | 2% |

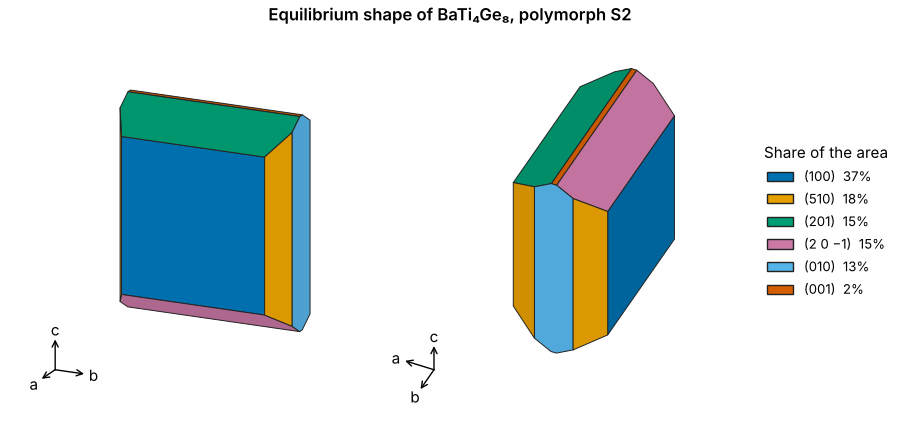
The equilibrium shape by Wulff's construction from PET-MAD's surface energies, seen from two directions. Faces that symmetry makes equal share a colour with their opposites, and the arrows are the cell's edges.

The mean over the area is Σ share × γ = 1.172 J/m², and the faces' spread about it is 27% of that. With the distances in units of γ, the shape has an area of 30.15 and a volume of 11.78, so its shape factor A/V^(2/3) is 5.82, against (36π)^(1/3) = 4.84 for a sphere. The crystal has 18.48 Å³ an atom, so a particle whose volume is that of a cube of side L has a surface energy per atom of 73.16 meV/Å² × 5.82 × 18.48 Å³/L, which is 157 meV for 5 nm, 39 meV for 20 nm and 8 meV for 100 nm.

### Slabs in DFT

The faces (100), (201) and (2 0 −1) are calculated in r²SCAN+rVV10, in VASP with a 600 eV cutoff. As it is calculated here, without spin or U, the crystal is a metal, so its levels are smeared by a Gaussian of 0.1 eV, and the energies used are energy(sigma->0). Each run starts from PET-MAD's slab. After each DFT point, the next geometry is the least of PET-MAD's energy with its slope corrected to DFT's forces, within 0.2 Å.

#### The (100) face

The slab has 78 atoms in 1 repeat of the crystal, and as cut is 17.9 Å thick between its outermost atoms, with 15.8 Å of vacuum. Its surface cell is 7.380 by 10.920 Å at 90.0°, with an area of 80.59 Å², and its k-mesh is 5×3×1. The cut breaks 24 Ba–Ge bonds and 6 Ba–Ba bonds in each surface cell. For speed the projectors are applied in real space, here and in the crystal's run. The cell is twice the face's smallest, so that a plane of atoms can be shared between the two sides. Its two sides differ, so a dipole correction is applied, and the energy is the mean of the two. The 36 atoms nearest the middle are held.

The crystal itself is calculated first, in a cell with the same surface vectors and a 5×3×2 mesh, so that errors of the mesh cancel. VASP printed:

```
  FREE ENERGIE OF THE ION-ELECTRON SYSTEM (eV)
  ---------------------------------------------------
  free  energy   TOTEN  =     -1205.42642025 eV

  energy  without entropy=    -1205.26150922  energy(sigma->0) =    -1205.34396473

 POSITION                                       TOTAL-FORCE (eV/Angst)
 -----------------------------------------------------------------------------------
      1.84511     10.76013     14.77040         0.000193      0.079310     -0.018778
      3.69023      1.73873      3.93201        -0.000044      0.000178     -0.015906
      1.84512     -0.02270      5.86636         0.000844      0.008589     -0.003390
      1.84512      1.75704      1.00799         0.000665     -0.025614     -0.077749
      1.84511      3.53451     14.80363         0.000849     -0.066952     -0.052105
      3.69023      5.37573      3.93774        -0.001232     -0.000370      0.017089
      1.84512      3.54158      5.99493        -0.001669     -0.000813     -0.039812
      1.84512      5.39025      1.07401         0.001419      0.002542     -0.096571
      1.84512      7.09146     14.87062         0.000927      0.004782     -0.119650
      3.69023      9.06226      3.93887        -0.000920     -0.012856      0.004226
      1.84512      7.24033      6.05966        -0.000703      0.011508     -0.039995
      1.84512      9.02687      1.04053         0.000867      0.026701     -0.089004
      5.53535     10.76013     14.77040         0.000193      0.079310     -0.018778
      7.38046      1.73873      3.93201        -0.000044      0.000178     -0.015906
      5.53535     -0.02270      5.86636         0.000844      0.008589     -0.003390
      5.53535      1.75704      1.00799         0.000665     -0.025614     -0.077749
      5.53535      3.53451     14.80363         0.000849     -0.066952     -0.052105
      7.38046      5.37573      3.93774        -0.001232     -0.000370      0.017089
      5.53535      3.54158      5.99493        -0.001669     -0.000813     -0.039812
      5.53535      5.39025      1.07401         0.001419      0.002542     -0.096571
      5.53535      7.09146     14.87062         0.000927      0.004782     -0.119650
      7.38046      9.06226      3.93887        -0.000920     -0.012856      0.004226
      5.53535      7.24033      6.05966        -0.000703      0.011508     -0.039995
      5.53535      9.02687      1.04053         0.000867      0.026701     -0.089004
      3.69023      1.69743     14.12299        -0.002052     -0.022984     -0.014656
      1.84511     10.85554      3.35685        -0.002307      0.008444     -0.006848
      1.84512      1.39351      8.26920        -0.001543     -0.038769      0.047312
      1.84511      1.84067     12.54221        -0.000558      0.030806      0.002117
      3.69023      1.75014      6.57675         0.002244     -0.000926     -0.002789
      3.69023     10.85480      1.63451        -0.000413      0.005309      0.006655
      3.69023     10.75722     16.80765         0.000695     -0.006130      0.085399
      1.84512      1.67260     16.83564        -0.001601     -0.012315     -0.012807
      3.69023      5.32079     13.97000        -0.001537      0.057618      0.050183
      1.84512      3.56351      3.44827        -0.003643     -0.006545      0.021279
      1.84512      5.18521      8.11834         0.006214     -0.019989      0.076414
      1.84512      5.74581     12.32877         0.001299     -0.000385     -0.005023
      3.69023      5.39604      6.50390         0.005127      0.008649      0.004043
      3.69023      3.56531      1.69035        -0.000786     -0.001358      0.022812
      3.69023      3.50451     16.83645        -0.002810      0.005719      0.077095
      1.84511      5.30706     16.87879         0.001074     -0.001838      0.025718
      3.69023      8.89884     14.00427        -0.000553     -0.068528      0.026075
      1.84512      7.21892      3.50193        -0.002361      0.001705      0.048872
      1.84512      9.59656      8.18646         0.003318      0.029031      0.089483
      1.84511      8.34137     12.41199        -0.001069      0.005957     -0.021176
      3.69023      9.07905      6.55629         0.001467      0.004116     -0.005572
      3.69023      7.21490      1.72656         0.001617     -0.005388      0.029465
      3.69023      7.12103     16.86861        -0.000024     -0.009942      0.077795
      1.84512      8.94068     16.84840        -0.001158      0.021893      0.012236
      7.38046      1.69743     14.12299        -0.002052     -0.022984     -0.014656
      5.53535     10.85554      3.35685        -0.002307      0.008444     -0.006848
      5.53535      1.39351      8.26920        -0.001543     -0.038769      0.047312
      5.53535      1.84067     12.54221        -0.000558      0.030806      0.002117
      7.38046      1.75014      6.57675         0.002244     -0.000926     -0.002789
      7.38046     10.85480      1.63451        -0.000413      0.005309      0.006655
      7.38046     10.75722     16.80765         0.000695     -0.006130      0.085399
      5.53535      1.67260     16.83564        -0.001601     -0.012315     -0.012807
      7.38046      5.32079     13.97000        -0.001537      0.057618      0.050183
      5.53535      3.56351      3.44827        -0.003643     -0.006545      0.021279
      5.53535      5.18521      8.11834         0.006214     -0.019989      0.076414
      5.53535      5.74581     12.32877         0.001299     -0.000385     -0.005023
      7.38046      5.39604      6.50390         0.005127      0.008649      0.004043
      7.38046      3.56531      1.69035        -0.000786     -0.001358      0.022812
      7.38046      3.50451     16.83645        -0.002810      0.005719      0.077095
      5.53535      5.30706     16.87879         0.001074     -0.001838      0.025718
      7.38046      8.89884     14.00427        -0.000553     -0.068528      0.026075
      5.53535      7.21892      3.50193        -0.002361      0.001705      0.048872
      5.53535      9.59656      8.18646         0.003318      0.029031      0.089483
      5.53535      8.34137     12.41199        -0.001069      0.005957     -0.021176
      7.38046      9.07905      6.55629         0.001467      0.004116     -0.005572
      7.38046      7.21490      1.72656         0.001617     -0.005388      0.029465
      7.38046      7.12103     16.86861        -0.000024     -0.009942      0.077795
      5.53535      8.94068     16.84840        -0.001158      0.021893      0.012236
      3.69023     10.67362     10.99184         0.000593     -0.000981     -0.003920
      3.69023      3.54972     10.41633        -0.000737      0.003290     -0.034659
      3.69023      7.31016      9.65875        -0.001692     -0.013465     -0.063857
      7.38046     10.67362     10.99184         0.000593     -0.000981     -0.003920
      7.38046      3.54972     10.41633        -0.000737      0.003290     -0.034659
      7.38046      7.31016      9.65875        -0.001692     -0.013465     -0.063857
 -----------------------------------------------------------------------------------
    total drift:                                0.019073     -0.026926     -0.019710
```

Its 78 atoms have −1205.3440 eV, or −15.45313 eV each, and its largest force is 0.120 eV/Å. Those leftover forces are taken off the slab's, and the work that they do is added back to its energy, so that only the face moves the atoms.

The slab's point 1:

```
       N       E                     dE             d eps       ncg     rms          rms(c)
DAV:   1    -0.120098389672E+04   -0.12010E+04   -0.32276E+01 13155   0.268E+01    0.767E+00
DAV:   2    -0.120557565836E+04   -0.45918E+01   -0.23405E+01 15360   0.264E+01    0.112E+01
DAV:   3    -0.119821508307E+04    0.73606E+01   -0.15552E+01 16560   0.180E+01    0.315E+00
DAV:   4    -0.119828218633E+04   -0.67103E-01   -0.16863E+00 15810   0.654E+00    0.235E+00
DAV:   5    -0.119824298208E+04    0.39204E-01   -0.80581E-01 16680   0.388E+00    0.198E+00
DAV:   6    -0.119825049918E+04   -0.75171E-02   -0.23421E-01 18630   0.185E+00    0.212E+00
DAV:   7    -0.119825322821E+04   -0.27290E-02   -0.44739E-02 17115   0.841E-01    0.226E+00
DAV:   8    -0.119825261248E+04    0.61573E-03   -0.30259E-02 15105   0.110E+00    0.222E+00
DAV:   9    -0.119825865151E+04   -0.60390E-02   -0.42323E-02 14250   0.277E+00    0.249E+00
DAV:  10    -0.119828747726E+04   -0.28826E-01   -0.79762E-02 14730   0.376E+00    0.344E+00
DAV:  11    -0.119832767384E+04   -0.40197E-01   -0.69534E-02 15030   0.254E+00    0.457E+00
DAV:  12    -0.119835494381E+04   -0.27270E-01   -0.28178E-02 16845   0.135E+00    0.539E+00
DAV:  13    -0.119834442646E+04    0.10517E-01   -0.12006E-02 15765   0.910E-01    0.515E+00
DAV:  14    -0.119832053644E+04    0.23890E-01   -0.65375E-03 15615   0.114E+00    0.455E+00
DAV:  15    -0.119827308969E+04    0.47447E-01   -0.52801E-02 14700   0.357E+00    0.296E+00
DAV:  16    -0.119825444878E+04    0.18641E-01   -0.43943E-02 14955   0.335E+00    0.148E+00
DAV:  17    -0.119825516468E+04   -0.71590E-03   -0.13309E-01 14415   0.577E+00    0.142E+00
DAV:  18    -0.119827090518E+04   -0.15740E-01   -0.87124E-02 14940   0.202E+00    0.263E+00
DAV:  19    -0.119825473078E+04    0.16174E-01   -0.56504E-02 14700   0.248E+00    0.125E+00
DAV:  20    -0.119826277691E+04   -0.80461E-02   -0.13723E-02 15510   0.692E-01    0.130E+00
DAV:  21    -0.119826238649E+04    0.39042E-03   -0.55108E-03 15180   0.445E-01    0.126E+00
DAV:  22    -0.119826454241E+04   -0.21559E-02   -0.24211E-03 15030   0.468E-01    0.116E+00
DAV:  23    -0.119826139800E+04    0.31444E-02   -0.65161E-03 14535   0.957E-01    0.733E-01
DAV:  24    -0.119826103607E+04    0.36193E-03   -0.87626E-03 14880   0.656E-01    0.314E-01
DAV:  25    -0.119826315319E+04   -0.21171E-02   -0.41775E-03 14415   0.883E-01    0.571E-01
DAV:  26    -0.119826415619E+04   -0.10030E-02   -0.22923E-03 13770   0.601E-01    0.753E-01
DAV:  27    -0.119826492273E+04   -0.76654E-03   -0.17921E-03 13185   0.228E-01    0.685E-01
DAV:  28    -0.119826530268E+04   -0.37995E-03   -0.22070E-03 14100   0.466E-01    0.502E-01
DAV:  29    -0.119826636938E+04   -0.10667E-02   -0.19741E-03 14475   0.171E-01    0.392E-01
DAV:  30    -0.119826653817E+04   -0.16879E-03   -0.75926E-04 14145   0.192E-01    0.257E-01
DAV:  31    -0.119826694747E+04   -0.40930E-03   -0.74331E-04 13650   0.181E-01    0.154E-01
DAV:  32    -0.119826734219E+04   -0.39471E-03   -0.11588E-03 13500   0.410E-01    0.510E-02
DAV:  33    -0.119826773671E+04   -0.39452E-03   -0.90812E-04 12765   0.220E-01    0.311E-02
DAV:  34    -0.119826786365E+04   -0.12693E-03   -0.65168E-04 13860   0.172E-01    0.115E-01
DAV:  35    -0.119826782356E+04    0.40087E-04   -0.24670E-04  9840   0.734E-02    0.845E-02
DAV:  36    -0.119826796089E+04   -0.13733E-03   -0.10673E-04  8265   0.934E-02    0.103E-01
DAV:  37    -0.119826798819E+04   -0.27302E-04   -0.59562E-04 11385   0.175E-01    0.265E-02
DAV:  38    -0.119826814834E+04   -0.16015E-03   -0.13167E-04  9495   0.795E-02    0.244E-02
DAV:  39    -0.119826815752E+04   -0.91780E-05   -0.98856E-05  8130   0.531E-02
   1 F= -.11982682E+04 E0= -.11981799E+04  d E =-.176529E+00

  FREE ENERGIE OF THE ION-ELECTRON SYSTEM (eV)
  ---------------------------------------------------
  free  energy   TOTEN  =     -1198.26815752 eV

  energy  without entropy=    -1198.09162893  energy(sigma->0) =    -1198.17989322

 dipolmoment           0.000000      0.000000      0.033417 electrons x Angstroem

 POSITION                                       TOTAL-FORCE (eV/Angst)
 -----------------------------------------------------------------------------------
      1.84731     10.76846     12.25045         0.028005     -0.033938     -0.019936
      5.53328     10.76890     12.25154        -0.026003     -0.030501     -0.027840
      1.80774      3.50444     12.27594         0.074275      0.056485     -0.041592
      5.57299      3.50488     12.27604        -0.076005      0.060425     -0.046312
      1.83805      7.10313     12.37721         0.073543      0.039179     -0.078121
      5.54347      7.10266     12.37747        -0.075659      0.033137     -0.088090
      3.69023      1.67320     16.37844         0.002807     -0.028198     -0.038127
      0.00000      1.67320     16.37844        -0.002870     -0.035604      0.020338
      3.69023      8.94303     16.41098         0.001327      0.038516     -0.001903
      0.00000      8.94303     16.41098        -0.001128      0.043185     -0.029101
      3.69023      5.30641     16.44446        -0.003003      0.000198     -0.111746
      0.00000      5.30641     16.44446         0.004044     -0.023035     -0.039937
      5.53535      1.65489     19.30246         0.001313      0.025656      0.063423
      1.84512      1.65489     19.30246        -0.003419     -0.056111     -0.424388
      5.53535      5.29190     19.30819         0.003447     -0.028757      0.163313
      1.84511      5.29190     19.30819        -0.004246      0.041145     -0.034088
      5.53535      8.97842     19.30931         0.001248     -0.019027      0.011959
      1.84512      8.97842     19.30931        -0.002444     -0.034203     -0.086204
      3.69339     10.81370     21.22936        -0.042374     -0.012002     -0.159601
      7.37484     10.81328     21.22921         0.046324     -0.011065     -0.157357
      3.72081      3.49240     21.36071        -0.029835     -0.036617      0.033650
      7.34831      3.49295     21.36082         0.022247     -0.038501      0.029206
      3.68357      7.16462     21.42374        -0.009234      0.050075      0.037183
      0.00534      7.16498     21.42367         0.009148      0.050571      0.035994
      1.98614      5.76404      9.86837        -0.124798     -0.000418     -0.083627
      5.39449      5.75332      9.86671         0.121221      0.023605     -0.072269
      1.86610      8.31778      9.90254        -0.022002     -0.117513     -0.030962
      5.51565      8.31162      9.90061         0.021892     -0.124813     -0.027385
      1.89909      1.85599      9.91193         0.006448      0.060768      0.121681
      5.47856      1.86428      9.91086         0.011921      0.052946      0.109771
      3.69036      5.29923     11.60568        -0.004039      0.081708     -0.038407
      0.00043      5.34589     11.42957         0.004202      0.014516     -0.001798
      3.69248      8.91438     11.51549        -0.005442     -0.054462      0.021163
      0.00004      8.88975     11.50596        -0.006438     -0.091170     -0.033719
      3.69068      1.69732     11.56983        -0.006404     -0.005601     -0.006294
      7.37951      1.66407     11.48841        -0.002754      0.056569     -0.052670
      3.69023     10.75722     14.29132         0.000133      0.051941      0.079163
      0.00000     10.75722     14.29132         0.000381      0.079999      0.016729
      1.84512      1.67260     14.31931        -0.038360     -0.018031     -0.091884
      5.53535      1.67260     14.31931         0.038549     -0.014732     -0.085257
      3.69023      3.50451     14.32012        -0.001183     -0.126037      0.081653
      0.00000      3.50451     14.32012         0.001259     -0.089220      0.000817
      1.84512      8.94068     14.33207         0.002040      0.073124      0.063143
      5.53535      8.94068     14.33207        -0.000612      0.069055      0.064405
      3.69023      7.12103     14.35228         0.003452      0.042830      0.210919
      0.00000      7.12103     14.35228        -0.001546     -0.013125      0.158671
      1.84511      5.30706     14.36246        -0.057251     -0.048050      0.058111
      5.53535      5.30706     14.36246         0.057951     -0.047645      0.052756
      5.53535     10.77096     17.00496         0.002932      0.002793     -0.030726
      1.84512     10.77096     17.00496        -0.002871      0.008779     -0.021027
      5.53535      3.48148     17.06080        -0.001038      0.003744      0.007826
      1.84512      3.48148     17.06080         0.001222      0.008837      0.002480
      5.53535      7.13106     17.09701        -0.004193      0.001610     -0.009897
      1.84512      7.13106     17.09701         0.004171      0.007276      0.004219
      3.69023     10.77170     18.72730        -0.000617      0.017389     -0.084294
      7.38046     10.77170     18.72730         0.000399      0.019161     -0.076765
      3.69023      3.47967     18.81872        -0.007121     -0.000117      0.002738
      0.00000      3.47967     18.81872         0.006290     -0.000136      0.007201
      3.69023      7.13508     18.87238        -0.016454      0.000037      0.008179
      0.00000      7.13508     18.87238         0.016259     -0.000533      0.016416
      5.53460      5.36279     21.90749         0.004702     -0.057353      0.176428
      1.84388      5.31856     21.87408         0.006537     -0.022769      0.124473
      5.53444      9.00463     21.91356         0.005304     -0.002965      0.066512
      1.84479      8.99881     21.90812         0.006003     -0.062596      0.045504
      5.53437      1.66061     21.96290         0.004294      0.058426      0.121318
      1.84246      1.70957     21.85489         0.012656     -0.046530      0.135338
      3.65407      5.08297     23.55136        -0.005989      0.009607     -0.084784
      0.03583      5.08090     23.55212        -0.002255      0.005729     -0.081093
      3.67515      9.53234     23.56617         0.008898      0.118677      0.107221
      0.01794      9.53178     23.56561        -0.028854      0.116421      0.109155
      3.54863      1.24474     23.60167         0.086636     -0.062649      0.061454
      0.13963      1.24262     23.60373        -0.096573     -0.053353      0.063955
      0.00536      3.85687      8.33476        -0.000481      0.074850      0.015658
      3.69105     10.57510      8.54660         0.000953      0.010010     -0.119420
      7.37773     10.54276      8.63201         0.002614     -0.057040     -0.162947
      5.53706      7.33300     24.86577        -0.005258      0.053532      0.046103
      1.84601      7.29137     24.92235        -0.001780     -0.017705      0.035343
      5.53039      3.08848     25.16176         0.013481     -0.040390     -0.012003
 -----------------------------------------------------------------------------------
    total drift:                               -0.002361      0.027198      0.039232
```

The slab's point 2, which is its lowest:

```
       N       E                     dE             d eps       ncg     rms          rms(c)
DAV:   1    -0.119830518100E+04   -0.11983E+04   -0.21936E-04 13155   0.103E-01    0.265E-02
DAV:   2    -0.119830517514E+04    0.58580E-05   -0.97726E-05  9405   0.786E-02    0.212E-02
DAV:   3    -0.119830517996E+04   -0.48170E-05   -0.88734E-05  7545   0.603E-02    0.212E-02
DAV:   4    -0.119830517341E+04    0.65516E-05   -0.59314E-05  6930   0.476E-02    0.148E-02
DAV:   5    -0.119830518015E+04   -0.67372E-05   -0.56504E-05  7830   0.424E-02
   1 F= -.11983052E+04 E0= -.11982161E+04  d E =-.178242E+00

  FREE ENERGIE OF THE ION-ELECTRON SYSTEM (eV)
  ---------------------------------------------------
  free  energy   TOTEN  =     -1198.30518015 eV

  energy  without entropy=    -1198.12693801  energy(sigma->0) =    -1198.21605908

 dipolmoment           0.000000      0.000000      0.027271 electrons x Angstroem

 POSITION                                       TOTAL-FORCE (eV/Angst)
 -----------------------------------------------------------------------------------
      1.84933     10.74529     12.25097        -0.013561      0.114585     -0.047896
      5.53221     10.74508     12.25022         0.011315      0.118552     -0.044085
      1.82797      3.52632     12.27596        -0.031168     -0.090780     -0.065954
      5.55283      3.52699     12.27553         0.037277     -0.094637     -0.067646
      1.85537      7.10629     12.36874        -0.047691     -0.012219     -0.119090
      5.52537      7.10629     12.36872         0.052193     -0.009919     -0.122014
      3.69023      1.67320     16.37844         0.004556     -0.023594     -0.054778
      0.00000      1.67320     16.37844        -0.004125     -0.029785     -0.004091
      3.69023      8.94303     16.41098         0.000639      0.033313     -0.000935
      0.00000      8.94303     16.41098        -0.000180      0.040379     -0.019911
      3.69023      5.30641     16.44446        -0.002706      0.000271     -0.081678
      0.00000      5.30641     16.44446         0.003195     -0.018869     -0.052709
      5.53535      1.65489     19.30246         0.000185      0.015057      0.095402
      1.84512      1.65489     19.30246        -0.003291     -0.052199     -0.273190
      5.53535      5.29190     19.30819         0.000925     -0.009547      0.220842
      1.84511      5.29190     19.30819        -0.003795      0.050401      0.020776
      5.53535      8.97842     19.30931         0.000378     -0.016081      0.071418
      1.84512      8.97842     19.30931        -0.003870     -0.022378     -0.018780
      3.68220     10.80428     21.21711         0.012592      0.017219      0.028631
      0.00171     10.80453     21.21725        -0.013753      0.016223      0.030475
      3.70677      3.48027     21.37488         0.003630      0.001570     -0.045599
      7.35730      3.48041     21.37455        -0.007583     -0.000322     -0.045651
      3.68304      7.16977     21.43478         0.006153     -0.003217     -0.044242
      0.00044      7.16977     21.43469        -0.010141     -0.003364     -0.048699
      1.93820      5.75563      9.83432         0.033668     -0.026324     -0.001994
      5.44271      5.75508      9.83494        -0.030161     -0.027471      0.000110
      1.86352      8.28752      9.86867        -0.006938      0.026966     -0.014968
      5.51821      8.28801      9.86936         0.004659      0.025986     -0.017079
      1.89317      1.82826      9.93996        -0.000902      0.033227      0.011121
      5.48912      1.82918      9.93871        -0.005023      0.031357      0.013288
      3.69026      5.31099     11.53235        -0.000813      0.065152      0.047874
      0.00083      5.34314     11.43448        -0.003545      0.051640      0.041386
      3.69043      8.90880     11.48269        -0.000106     -0.085391      0.018787
      0.00065      8.87868     11.47033         0.001687     -0.061596      0.037495
      3.69136      1.69348     11.58701        -0.000207     -0.025204     -0.021414
      0.00050      1.67316     11.51261        -0.002073     -0.017627     -0.009112
      3.69023     10.75722     14.29132         0.002608      0.011227      0.086132
      0.00000     10.75722     14.29132        -0.000544      0.035621      0.002824
      1.84512      1.67260     14.31931        -0.027482     -0.024722     -0.105251
      5.53535      1.67260     14.31931         0.029823     -0.022284     -0.104407
      3.69023      3.50451     14.32012        -0.000634     -0.073790      0.072351
      0.00000      3.50451     14.32012         0.000805     -0.055508     -0.015011
      1.84512      8.94068     14.33207        -0.002293      0.045183      0.044152
      5.53535      8.94068     14.33207         0.003619      0.042982      0.041904
      3.69023      7.12103     14.35228         0.002722      0.033560      0.181295
      0.00000      7.12103     14.35228        -0.002908      0.001233      0.083023
      1.84511      5.30706     14.36246        -0.030414     -0.011950      0.029144
      5.53535      5.30706     14.36246         0.031036     -0.011188      0.022881
      5.53535     10.77096     17.00496         0.001846      0.002251     -0.020560
      1.84512     10.77096     17.00496        -0.001209      0.002967     -0.011590
      5.53535      3.48148     17.06080         0.001156      0.001531      0.007299
      1.84512      3.48148     17.06080         0.000102      0.009174      0.004547
      5.53535      7.13106     17.09701        -0.001466     -0.002788     -0.008548
      1.84512      7.13106     17.09701         0.002732      0.003392      0.000778
      3.69023     10.77170     18.72730        -0.000610      0.017009     -0.158494
      7.38046     10.77170     18.72730        -0.000808      0.018401     -0.150918
      3.69023      3.47967     18.81872        -0.007678      0.001122      0.084101
      0.00000      3.47967     18.81872         0.005201      0.000402      0.084348
      3.69023      7.13508     18.87238        -0.013106     -0.004295      0.057502
      0.00000      7.13508     18.87238         0.010459     -0.004014      0.062609
      5.53100      5.34773     21.91818         0.003295      0.012095      0.022381
      1.84099      5.31410     21.88190         0.003607      0.005803      0.013263
      5.53169      9.00747     21.93017        -0.000094      0.002881     -0.001525
      1.84162      8.99029     21.92555         0.000898      0.004858      0.006711
      5.53209      1.65766     21.96999         0.001589     -0.000532      0.001666
      1.84167      1.68825     21.88771        -0.000736      0.012957     -0.015744
      3.65384      5.12025     23.54651         0.004989     -0.007787      0.065732
      0.02708      5.12039     23.54613         0.003055     -0.007488      0.065197
      3.67126      9.55976     23.58187        -0.002129      0.020057      0.093847
      0.01088      9.55914     23.58159         0.007040      0.018353      0.092120
      3.57950      1.24097     23.61267        -0.011794     -0.045797      0.031699
      0.10426      1.23945     23.61322         0.008527     -0.043909      0.031337
      0.00081      3.81348      8.32455        -0.000558      0.028558      0.002750
      3.69034     10.58123      8.51131         0.002575     -0.004078     -0.005859
      0.00093     10.51629      8.57451        -0.001249     -0.003412      0.015315
      5.53182      7.37261     24.90938        -0.001468     -0.012789     -0.064893
      1.84166      7.30753     24.95922        -0.000586     -0.016521     -0.062354
      5.53243      3.11621     25.15965        -0.001337      0.009861      0.002154
 -----------------------------------------------------------------------------------
    total drift:                               -0.000183      0.022656      0.016111
```

The whole job in r²SCAN+rVV10, with the crystal's run, took 275 minutes on a machine with 60 CPU cores. For each point the relaxation's driver returned the following. Its force is the largest on a free atom, after the crystal's are taken off.

| Point | Energy (eV) | Work added back (eV) | Largest force (eV/Å) | Surface energy (J/m²) | Expected further fall (J/m²) | Electronic cycles |
| --- | --- | --- | --- | --- | --- | --- |
| 1 | −1198.1799 | 0.0400 | 0.185 | 0.7161 | 0.0056 | 39 |
| 2 | −1198.2161 | 0.0267 | 0.053 | 0.7112 | 0.0003 | 5 |

At the lowest point, γ = (E_slab + W − N e_crystal)/2A = (−1198.2161 + (0.0267) − 78 × (−15.45313))/(2 × 80.59) = 0.04439 eV/Å², or 0.711 J/m². PET-MAD gave 0.764. The largest force on a held atom is 0.28 eV/Å. The relaxation ends here, since a further step is expected to gain under 0.004 J/m².

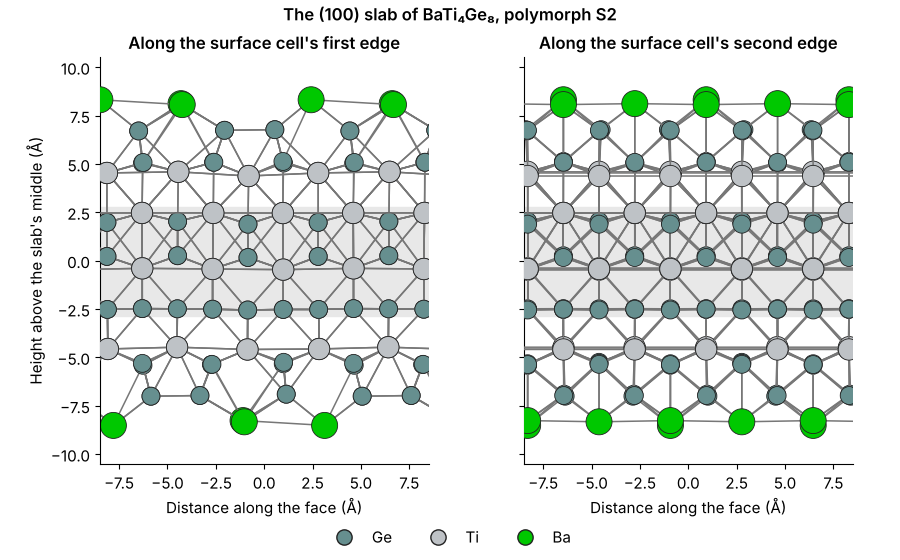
The (100) slab at its lowest point in DFT, seen edge on from two directions, with vacuum above and below. The grey band spans the atoms that were held where the crystal has them.

To test the thickness, the same cut is relaxed in PET-MAD with more repeats and a deeper skin of free atoms, in the cut's own symmetry. It returned:

| Atoms | Thickness (Å) | Energy (eV) | Crystal's energy per atom (eV) | γ (J/m²) |
| --- | --- | --- | --- | --- |
| 78 | 17.89 | −472.3089 | −6.153769 | 0.7639 |
| 156 | 35.77 | −952.3578 | −6.153769 | 0.7584 |

To test the mesh, the first point is run again on 6×4×1, with the crystal on 6×4×3. The crystal's energy and then the slab's:

```
  FREE ENERGIE OF THE ION-ELECTRON SYSTEM (eV)
  ---------------------------------------------------
  free  energy   TOTEN  =     -1205.45509657 eV

  energy  without entropy=    -1205.30824371  energy(sigma->0) =    -1205.38167014

  FREE ENERGIE OF THE ION-ELECTRON SYSTEM (eV)
  ---------------------------------------------------
  free  energy   TOTEN  =     -1198.27636013 eV

  energy  without entropy=    -1198.11726838  energy(sigma->0) =    -1198.19681425
```

With 0.0314 eV of work added back, they give 0.7173 J/m² against 0.7161, a change of +0.0012.

Once relaxed it has Ba outermost. The atom that moved most is Ba 78, by 0.72 Å. The atoms are numbered in the order of VASP's output. In the table x and y lie in the face and z is the height above the slab's middle, all in Å. The move is from the atom's place in the crystal, and a positive outward move is away from the middle. Neighbours are counted out to the bonds' cutoffs.

| Atom | x | y | z | Move | Outward | Neighbours in the crystal, as cut and relaxed |
| --- | --- | --- | --- | --- | --- | --- |
| Ti 1 | 1.849 | 10.745 | −4.592 | 0.016 | +0.003 | 13, 13, 13 |
| Ti 2 | 5.532 | 10.745 | −4.593 | 0.016 | +0.004 | 13, 13, 13 |
| Ti 3 | 1.828 | 3.526 | −4.567 | 0.022 | +0.011 | 13, 13, 13 |
| Ti 4 | 5.553 | 3.527 | −4.568 | 0.022 | +0.012 | 13, 13, 13 |
| Ti 5 | 1.855 | 7.106 | −4.475 | 0.023 | −0.014 | 14, 14, 14 |
| Ti 6 | 5.525 | 7.106 | −4.475 | 0.023 | −0.014 | 14, 14, 14 |
| Ti 7 | 3.690 | 1.673 | −0.465 | held |  | 16, 16, 16 |
| Ti 8 | 0.000 | 1.673 | −0.465 | held |  | 16, 16, 16 |
| Ti 9 | 3.690 | 8.943 | −0.432 | held |  | 16, 16, 16 |
| Ti 10 | 0.000 | 8.943 | −0.432 | held |  | 16, 16, 16 |
| Ti 11 | 3.690 | 5.306 | −0.399 | held |  | 16, 16, 16 |
| Ti 12 | 0.000 | 5.306 | −0.399 | held |  | 16, 16, 16 |
| Ti 13 | 5.535 | 1.655 | 2.459 | held |  | 17, 17, 17 |
| Ti 14 | 1.845 | 1.655 | 2.459 | held |  | 17, 17, 17 |
| Ti 15 | 5.535 | 5.292 | 2.465 | held |  | 17, 17, 17 |
| Ti 16 | 1.845 | 5.292 | 2.465 | held |  | 17, 17, 17 |
| Ti 17 | 5.535 | 8.978 | 2.466 | held |  | 17, 17, 17 |
| Ti 18 | 1.845 | 8.978 | 2.466 | held |  | 17, 17, 17 |
| Ti 19 | 3.682 | 10.804 | 4.374 | 0.023 | −0.020 | 15, 15, 15 |
| Ti 20 | 0.002 | 10.805 | 4.374 | 0.021 | −0.020 | 15, 15, 15 |
| Ti 21 | 3.707 | 3.480 | 4.531 | 0.030 | +0.009 | 15, 15, 15 |
| Ti 22 | −0.023 | 3.480 | 4.531 | 0.034 | +0.009 | 15, 15, 15 |
| Ti 23 | 3.683 | 7.170 | 4.591 | 0.016 | +0.005 | 15, 15, 15 |
| Ti 24 | 0.000 | 7.170 | 4.591 | 0.014 | +0.005 | 15, 15, 15 |
| Ge 25 | 1.938 | 5.756 | −7.009 | 0.096 | −0.022 | 8, 5, 5 |
| Ge 26 | 5.443 | 5.755 | −7.008 | 0.096 | −0.023 | 8, 5, 5 |
| Ge 27 | 1.864 | 8.288 | −6.975 | 0.063 | +0.027 | 8, 6, 6 |
| Ge 28 | 5.518 | 8.288 | −6.974 | 0.062 | +0.026 | 8, 6, 6 |
| Ge 29 | 1.893 | 1.828 | −6.903 | 0.099 | +0.086 | 8, 7, 7 |
| Ge 30 | 5.489 | 1.829 | −6.905 | 0.099 | +0.087 | 8, 7, 7 |
| Ge 31 | 3.690 | 5.311 | −5.311 | 0.079 | −0.079 | 6, 6, 6 |
| Ge 32 | 0.001 | 5.343 | −5.409 | 0.029 | +0.019 | 6, 6, 7 |
| Ge 33 | 3.690 | 8.909 | −5.361 | 0.011 | +0.005 | 7, 7, 7 |
| Ge 34 | 0.001 | 8.879 | −5.373 | 0.027 | +0.018 | 7, 7, 7 |
| Ge 35 | 3.691 | 1.693 | −5.256 | 0.020 | +0.020 | 7, 7, 7 |
| Ge 36 | 0.001 | 1.673 | −5.331 | 0.097 | +0.094 | 7, 7, 7 |
| Ge 37 | 3.690 | 10.757 | −2.552 | held |  | 8, 8, 8 |
| Ge 38 | 0.000 | 10.757 | −2.552 | held |  | 8, 8, 8 |
| Ge 39 | 1.845 | 1.673 | −2.524 | held |  | 8, 8, 8 |
| Ge 40 | 5.535 | 1.673 | −2.524 | held |  | 8, 8, 8 |
| Ge 41 | 3.690 | 3.505 | −2.523 | held |  | 8, 8, 8 |
| Ge 42 | 0.000 | 3.505 | −2.523 | held |  | 8, 8, 8 |
| Ge 43 | 1.845 | 8.941 | −2.511 | held |  | 8, 8, 8 |
| Ge 44 | 5.535 | 8.941 | −2.511 | held |  | 8, 8, 8 |
| Ge 45 | 3.690 | 7.121 | −2.491 | held |  | 8, 8, 8 |
| Ge 46 | 0.000 | 7.121 | −2.491 | held |  | 8, 8, 8 |
| Ge 47 | 1.845 | 5.307 | −2.481 | held |  | 8, 8, 8 |
| Ge 48 | 5.535 | 5.307 | −2.481 | held |  | 8, 8, 8 |
| Ge 49 | 5.535 | 10.771 | 0.162 | held |  | 8, 8, 8 |
| Ge 50 | 1.845 | 10.771 | 0.162 | held |  | 8, 8, 8 |
| Ge 51 | 5.535 | 3.481 | 0.217 | held |  | 8, 8, 8 |
| Ge 52 | 1.845 | 3.481 | 0.217 | held |  | 8, 8, 8 |
| Ge 53 | 5.535 | 7.131 | 0.254 | held |  | 8, 8, 8 |
| Ge 54 | 1.845 | 7.131 | 0.254 | held |  | 8, 8, 8 |
| Ge 55 | 3.690 | 10.772 | 1.884 | held |  | 9, 9, 9 |
| Ge 56 | 0.000 | 10.772 | 1.884 | held |  | 9, 9, 9 |
| Ge 57 | 3.690 | 3.480 | 1.975 | held |  | 9, 9, 9 |
| Ge 58 | 0.000 | 3.480 | 1.975 | held |  | 9, 9, 9 |
| Ge 59 | 3.690 | 7.135 | 2.029 | held |  | 9, 9, 9 |
| Ge 60 | 0.000 | 7.135 | 2.029 | held |  | 9, 9, 9 |
| Ge 61 | 5.531 | 5.348 | 5.075 | 0.057 | +0.044 | 8, 8, 8 |
| Ge 62 | 1.841 | 5.314 | 5.039 | 0.009 | +0.008 | 8, 8, 8 |
| Ge 63 | 5.532 | 9.007 | 5.087 | 0.013 | +0.003 | 8, 8, 8 |
| Ge 64 | 1.842 | 8.990 | 5.082 | 0.006 | −0.001 | 8, 8, 8 |
| Ge 65 | 5.532 | 1.658 | 5.127 | 0.025 | +0.023 | 7, 7, 8 |
| Ge 66 | 1.842 | 1.688 | 5.044 | 0.064 | −0.059 | 7, 7, 7 |
| Ge 67 | 3.654 | 5.120 | 6.703 | 0.071 | +0.058 | 8, 7, 7 |
| Ge 68 | 0.027 | 5.120 | 6.703 | 0.066 | +0.057 | 8, 7, 7 |
| Ge 69 | 3.671 | 9.560 | 6.738 | 0.057 | +0.025 | 9, 7, 7 |
| Ge 70 | 0.011 | 9.559 | 6.738 | 0.054 | +0.025 | 9, 7, 7 |
| Ge 71 | 3.579 | 1.241 | 6.769 | 0.133 | −0.027 | 9, 6, 6 |
| Ge 72 | 0.104 | 1.239 | 6.770 | 0.128 | −0.026 | 9, 6, 6 |
| Ba 73 | 0.001 | 3.813 | −8.519 | 0.500 | −0.425 | 12, 5, 6 |
| Ba 74 | 3.690 | 10.581 | −8.332 | 0.099 | −0.036 | 14, 8, 8 |
| Ba 75 | 0.001 | 10.516 | −8.269 | 0.186 | −0.099 | 14, 9, 9 |
| Ba 76 | 5.532 | 7.373 | 8.066 | 0.189 | −0.120 | 14, 9, 9 |
| Ba 77 | 1.842 | 7.308 | 8.116 | 0.107 | −0.070 | 14, 8, 8 |
| Ba 78 | 5.532 | 3.116 | 8.316 | 0.718 | −0.627 | 12, 5, 6 |

These are the cut slab's bonds that have an atom within 2 Å of the outermost ones, with the same pairs of atoms after relaxing.

| Bond | Count | Mean and range as cut (Å) | Relaxed (Å) |
| --- | --- | --- | --- |
| Ba–Ba | 6 | 3.739 (3.69 to 3.84) | 3.875 (3.69 to 4.26) |
| Ba–Ge | 32 | 3.379 (3.19 to 3.69) | 3.267 (3.12 to 3.69) |
| Ge–Ge | 28 | 2.515 (2.43 to 2.72) | 2.517 (2.44 to 2.60) |
| Ge–Ti | 20 | 2.880 (2.66 to 3.17) | 2.906 (2.67 to 3.21) |

The surface stress f is the face's pull on the crystal along it. VASP printed these stresses for the slab's lowest point and then for the crystal, where a negative one is tension. x and y are those of the coordinates above, in which the surface cell's edges are (7.380, 0.000) and (0.000, 10.920) Å.

```
  Direction    XX          YY          ZZ          XY          YZ          ZX
  in kB      -8.31022    -8.71072    -2.53774    -0.00047    -0.34850     0.04754

  Direction    XX          YY          ZZ          XY          YZ          ZX
  in kB     -10.55433    -7.93299    -4.56465    -0.00524    -0.22448    -0.02205
```

With the slab's cell of 2714.9 Å³, and the 1441.5 Å³ that its atoms fill in the crystal, f = −0.01 (σ_slab V_slab − σ_crystal V_crystal)/2A in N/m. So f_xx = −0.01 × (−8.310 × 2714.9 − (−10.554) × 1441.5)/(2 × 80.59) = 0.46 N/m, and likewise f_yy = 0.76 and f_xy = 0.00. Its principal values are 0.46 and 0.76 N/m. A positive value means that the face would shrink, and each is the mean of the slab's two sides.

At point 1, one step from the lowest, the slab's stress was:

```
  Direction    XX          YY          ZZ          XY          YZ          ZX
  in kB      -8.07563    -8.12041    -0.62798    -0.00172     0.01276    -0.02901
```

That step changes a principal value by at most 0.10 N/m.

At the starting geometry the slab's stress and the crystal's on the finer mesh were:

```
  Direction    XX          YY          ZZ          XY          YZ          ZX
  in kB      -7.45527    -8.32475    -0.78545    -0.00095    -0.00844    -0.02888

  Direction    XX          YY          ZZ          XY          YZ          ZX
  in kB      -9.52251    -8.48037    -5.30942    -0.00632    -0.12992    -0.01919
```

There f_xx, f_yy and f_xy are 0.42, 0.66 and 0.00 N/m on the usual mesh, and 0.40, 0.64 and 0.00 on the finer. The largest change of a principal value is 0.01 N/m.

The error bar of this face's principal stresses, in N/m, is 0.099 for the last step and 0.015 for the mesh, which combine as √(0.099² + 0.015²) = 0.100. It leaves out the thickness and the held atoms.

By Tersoff and Hamann's rule, an STM's current follows the density of the states between the Fermi level and the bias, at the tip. The tip is set to follow the density that those states have on average 2.5 Å above the outermost atom, or 8 times their largest near 5 Å if that is more. From VASP's partial densities the program returned:

| States | Window on the slab's zero (eV) | Levels in it | Density followed (e/Å³) | Lowest and highest tip (Å) | Corrugation (Å) |
| --- | --- | --- | --- | --- | --- |
| filled | 1.90 to 2.40 | 63 | 1.52e−03 | −1.85 and 3.14 | at least 4.99 |

The tip is kept between −2.0 and 5 Å. An image that rests on few levels depends on the k-mesh.

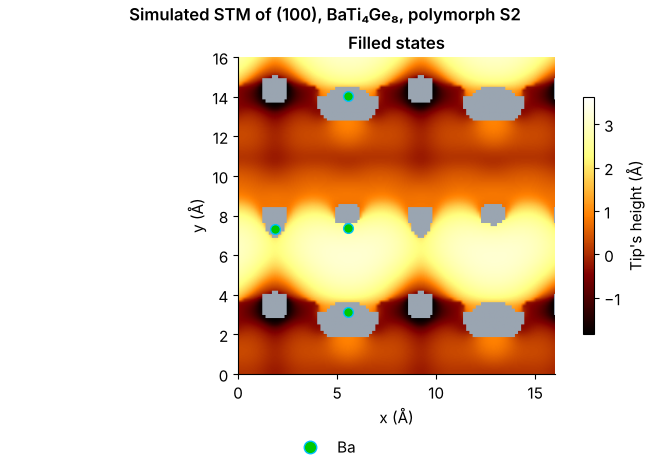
The (100) slab's upper side in a simulated constant-current STM, from its filled states within 0.5 eV of the Fermi level. Heights are from the outermost atom, and the atoms within 1.2 Å of that are marked in the left half. In the grey areas the tip came within 1.5 Å of an atom, or within 0.15 Å of its lowest allowed height, before it reached that current, and gaps of under about 1 Å between such areas are grey too.

#### The (201) face

The slab has 78 atoms in 2 repeats of the crystal, and as cut is 18.2 Å thick between its outermost atoms, with 15.8 Å of vacuum. Its surface cell is 3.690 by 21.081 Å at 85.0°, with an area of 77.50 Å², and its k-mesh is 9×2×1. The cut breaks 8 Ti–Ti bonds, 14 Ge–Ti bonds, 4 Ge–Ge bonds, 4 Ba–Ge bonds and 1 Ba–Ba bond in each surface cell. For speed the projectors are applied in real space, here and in the crystal's run. Its two sides differ, so a dipole correction is applied, and the energy is the mean of the two. The 28 atoms nearest the middle are held.

The crystal itself is calculated first, in a cell with the same surface vectors and a 9×2×4 mesh, so that errors of the mesh cancel. VASP printed:

```
  FREE ENERGIE OF THE ION-ELECTRON SYSTEM (eV)
  ---------------------------------------------------
  free  energy   TOTEN  =      -602.70562884 eV

  energy  without entropy=     -602.62787826  energy(sigma->0) =     -602.66675355

 POSITION                                       TOTAL-FORCE (eV/Angst)
 -----------------------------------------------------------------------------------
      1.84511     12.38352      1.71622         0.000000      0.015488      0.091526
      1.84512      7.33083      6.95476        -0.000000      0.012790     -0.006307
      3.69023      4.76034      6.46802        -0.000000      0.013995      0.002492
      3.69023      9.83093      5.43826        -0.000000      0.041433     -0.055262
      1.84511     14.29077      4.87999         0.000000     -0.040855     -0.063103
      1.84511      3.51008      0.75485         0.000000     -0.005206      0.010495
      3.69023      0.79686      0.27053        -0.000000      0.038448     -0.028639
      3.69023     11.67838      8.56740        -0.000000      0.064158     -0.042004
      1.84512     16.09744      7.94468        -0.000000      0.099596     -0.052416
      1.84512      5.44074      3.89539         0.000000     -0.013557     -0.014080
      3.69023      2.67975      3.45482        -0.000000      0.054085     -0.019398
      3.69023      7.89083      2.34661        -0.000000      0.080669     -0.017706
      3.69023     13.90793      2.95864        -0.000000      0.009971     -0.034168
      3.69023      6.87609      5.11784        -0.000000      0.010694      0.009211
      1.84512     24.45613      8.93327         0.000000     -0.060365     -0.007828
      1.84511     15.32939      2.25236        -0.000000      0.026197      0.019775
      3.69023     26.08451      8.35024        -0.000000      0.019588      0.001965
      1.84512      8.34268      4.21476        -0.000000      0.002952     -0.000303
      3.69023     10.64679      2.78120         0.000000     -0.045227      0.021062
      1.84512     11.58445      4.35884        -0.000000     -0.003847     -0.014830
      3.69023     15.93676      5.96464         0.000000     -0.003399      0.082853
      3.69023      8.69898      8.25553         0.000000     -0.023667     -0.000004
      1.84512     20.84980      2.78308         0.000000     -0.065257      0.013644
      1.84512     17.55736      5.46669        -0.000000      0.001804     -0.007769
      1.84512      1.33502      2.11673        -0.000000      0.007312      0.003768
      1.84512     10.19721      7.33598         0.000000     -0.013796      0.009572
      3.69023     12.54363      5.91957         0.000000     -0.040110      0.041418
      1.84511     13.45204      7.47705         0.000000     -0.022862      0.007508
      3.69023     17.78235      9.03015         0.000000     -0.060542     -0.057815
      3.69023      4.84705      2.09641         0.000000     -0.044514      0.019983
      1.84512     23.10319      6.57608         0.000000     -0.046435      0.062408
      1.84511     18.84646      7.72103        -0.000000      0.020878      0.003185
      3.69023     24.22050      5.28114        -0.000000      0.013654     -0.007876
      1.84512      6.35709      1.16275         0.000000     -0.025621      0.011286
      3.69023     14.41117      9.01674         0.000000     -0.058018      0.013715
      1.84512      9.66028      1.25533         0.000000      0.004952      0.040785
      3.69023     21.27809      8.96338         0.000000      0.000682      0.005422
      3.69023     18.03557      2.59413        -0.000000      0.007903     -0.016862
      3.69023     20.65118      5.40010        -0.000000      0.026028     -0.025700
 -----------------------------------------------------------------------------------
    total drift:                               -0.008042      0.002937      0.015547
```

Its 39 atoms have −602.6668 eV, or −15.45299 eV each, and its largest force is 0.113 eV/Å. Those leftover forces are taken off the slab's, and the work that they do is added back to its energy, so that only the face moves the atoms.

The slab's point 1:

```
       N       E                     dE             d eps       ncg     rms          rms(c)
DAV:   1    -0.119526671531E+04   -0.11953E+04   -0.30719E+01 16860   0.283E+01    0.106E+01
DAV:   2    -0.121126710034E+04   -0.16000E+02   -0.78083E+01 17760   0.411E+01    0.255E+01
DAV:   3    -0.119482366412E+04    0.16443E+02   -0.45734E+01 19125   0.273E+01    0.139E+01
DAV:   4    -0.119237048931E+04    0.24532E+01   -0.19363E+01 18945   0.118E+01    0.531E+00
DAV:   5    -0.119253711336E+04   -0.16662E+00   -0.16661E+00 19500   0.537E+00    0.392E+00
DAV:   6    -0.119239102285E+04    0.14609E+00   -0.63030E-01 22995   0.322E+00    0.297E+00
DAV:   7    -0.119235685883E+04    0.34164E-01   -0.19610E-01 21600   0.189E+00    0.256E+00
DAV:   8    -0.119235620353E+04    0.65530E-03   -0.12306E-01 18945   0.165E+00    0.234E+00
DAV:   9    -0.119231050402E+04    0.45700E-01   -0.20465E-01 18285   0.215E+00    0.115E+00
DAV:  10    -0.119230336109E+04    0.71429E-02   -0.16941E-01 18420   0.171E+00    0.443E-01
DAV:  11    -0.119230749070E+04   -0.41296E-02   -0.51055E-02 20715   0.100E+00    0.388E-01
DAV:  12    -0.119230864597E+04   -0.11553E-02   -0.13901E-02 23490   0.457E-01    0.408E-01
DAV:  13    -0.119230959971E+04   -0.95374E-03   -0.33550E-03 22215   0.229E-01    0.307E-01
DAV:  14    -0.119231228137E+04   -0.26817E-02   -0.38980E-03 18510   0.261E-01    0.150E-01
DAV:  15    -0.119231375009E+04   -0.14687E-02   -0.15851E-03 19650   0.203E-01    0.108E-01
DAV:  16    -0.119231542641E+04   -0.16763E-02   -0.91021E-04 19920   0.104E-01    0.761E-02
DAV:  17    -0.119231727919E+04   -0.18528E-02   -0.72679E-04 16455   0.943E-02    0.616E-02
DAV:  18    -0.119231893928E+04   -0.16601E-02   -0.70752E-04 14130   0.887E-02    0.506E-02
DAV:  19    -0.119232007309E+04   -0.11338E-02   -0.54620E-04 13080   0.653E-02    0.425E-02
DAV:  20    -0.119232110111E+04   -0.10280E-02   -0.76210E-04 14985   0.637E-02    0.381E-02
DAV:  21    -0.119232159123E+04   -0.49012E-03   -0.48822E-04 13095   0.692E-02    0.395E-02
DAV:  22    -0.119232179201E+04   -0.20078E-03   -0.20484E-04 11295   0.530E-02    0.347E-02
DAV:  23    -0.119232183458E+04   -0.42569E-04   -0.17629E-04 12240   0.399E-02    0.239E-02
DAV:  24    -0.119232187883E+04   -0.44254E-04   -0.83225E-05 10440   0.335E-02    0.165E-02
DAV:  25    -0.119232188142E+04   -0.25897E-05   -0.99854E-05 11025   0.294E-02
   1 F= -.11923219E+04 E0= -.11922348E+04  d E =-.174261E+00

  FREE ENERGIE OF THE ION-ELECTRON SYSTEM (eV)
  ---------------------------------------------------
  free  energy   TOTEN  =     -1192.32188142 eV

  energy  without entropy=    -1192.14762032  energy(sigma->0) =    -1192.23475087

 dipolmoment           0.000000      0.000000      0.024673 electrons x Angstroem

 POSITION                                       TOTAL-FORCE (eV/Angst)
 -----------------------------------------------------------------------------------
      1.84512      7.35429      8.43088        -0.000000      0.236006      0.234588
      1.84512     16.16758      9.12234        -0.000000      0.066272      0.074603
      3.69023     11.68915      9.62658        -0.000000      0.025682     -0.056376
      3.69023      6.68752     10.52397         0.000000     -0.183222      0.022471
      1.84512      9.20435     11.13177        -0.000000      0.132280     -0.143918
      1.84512     18.09500     11.96748         0.000000     -0.148151     -0.021924
      3.69023     13.59865     12.64620        -0.000000      0.058357     -0.097766
      3.69023      8.40129     13.70075        -0.000000      0.097866     -0.024545
      1.84512     11.16229     14.14132         0.000000     -0.000510      0.084447
      1.84512     20.01232     15.12592        -0.000000      0.076945     -0.356275
      3.69023     15.55248     15.68419        -0.000000      0.030451      0.022242
      3.69023     10.48189     16.71394        -0.000000      0.043414     -0.040395
      1.84512     13.05238     17.20069         0.000000     -0.014288      0.005477
      3.69023      0.81866     18.19061        -0.000000      0.048334     -0.116545
      3.69023     17.39993     18.81332        -0.000000      0.058078     -0.042747
      3.69023     12.23995     19.81715         0.000000     -0.091362      0.079038
      1.84512     14.95318     20.30146        -0.000000      0.054036      0.002928
      3.69023      2.88604     21.17744        -0.000000      0.038871      0.043396
      3.69023     19.33495     21.84980        -0.000000      0.257461      0.102769
      3.69023     14.11359     22.89760         0.000000     -0.002230     -0.032423
      1.84512     16.94912     23.45183        -0.000000      0.075309      0.122515
      3.69023      4.86045     24.32682        -0.000000      0.142281      0.190247
      1.84512      0.35918     24.70737        -0.000000      0.200359     -0.281620
      3.69023     16.16455     25.54014         0.000000     -0.172180     -0.026301
      1.84512     10.16178      8.10080         0.000000     -0.122964      0.086564
      1.84512     13.53555      8.19426         0.000000     -0.099800      0.068476
      1.84512     18.81796      8.73576        -0.000000      0.013190     -0.104504
      3.69023      8.94281      9.29789         0.000000     -0.049174     -0.271559
      1.84512      4.97160      9.22238        -0.000000      0.159402     -0.129899
      3.69023      3.93846     10.54059         0.000000     -0.017123      0.145862
      3.69023     14.33817      9.72957        -0.000000      0.029605      0.117251
      3.69023     17.79618     10.06810        -0.000000      0.001186     -0.141219
      1.84512     12.15265     11.39027         0.000000     -0.060419     -0.080854
      1.84512     15.30690     11.52584        -0.000000      0.054751      0.004416
      3.69023     10.61769     12.36004         0.000000     -0.090836      0.060261
      1.84512      6.94789     12.45056        -0.000000      0.188686     -0.046058
      1.84512     20.89159     12.22671        -0.000000      0.055984      0.066374
      3.69023     16.33553     13.02624         0.000000     -0.045311     -0.017464
      3.69023      5.31929     12.89230         0.000000     -0.086025      0.049197
      3.69023     19.63096     13.19746         0.000000     -0.048318     -0.147689
      1.84512     14.06423     14.46069        -0.000000      0.074170      0.215226
      1.84512     17.30600     14.60476         0.000000     -0.027498     -0.001675
      3.69023     12.59764     15.36376        -0.000000      0.032999      0.086146
      1.84512      8.94172     15.52707        -0.000000      0.033229      0.044308
      3.69023      2.27858     15.71261         0.000000     -0.084604      0.506808
      3.69023     18.26517     16.16549         0.000000     -0.082858     -0.000033
      1.84512      0.65798     16.21056         0.000000     -0.040170      0.170199
      3.69023      7.82441     16.82201         0.000000     -0.078017     -0.012439
      1.84512     15.91876     17.58190         0.000000     -0.046275      0.021414
      1.84512     19.17359     17.72298        -0.000000      0.028626     -0.021771
      3.69023      3.56768     17.96696        -0.000000      0.119370     -0.093083
      3.69023     14.42053     18.50145         0.000000     -0.013660      0.026535
      1.84512     10.80573     18.59616         0.000000     -0.020906     -0.028006
      3.69023      9.17735     19.17919        -0.000000      0.023526     -0.084441
      3.69023     20.13272     19.26267        -0.000000      0.124450     -0.021050
      1.84512      2.50357     19.27608         0.000000     -0.144050     -0.223763
      1.84512     17.82663     20.67063         0.000000     -0.038904     -0.011548
      3.69023      0.14600     20.80384        -0.000000      0.018774      0.040664
      3.69023     16.35133     21.63646         0.000000     -0.159100      0.030122
      1.84512     12.73701     21.62714         0.000000     -0.019471      0.012240
      3.69023      5.77247     21.73610         0.000000     -0.067744     -0.008749
      1.84512      1.20445     22.28899         0.000000     -0.170592      0.098207
      3.69023     11.31644     22.44049         0.000000     -0.008687      0.034777
      1.84512      4.36239     22.50160         0.000000     -0.007061      0.063286
      1.84512     19.79819     23.70422         0.000000     -0.138772      0.126071
      3.69023      2.20119     24.06391         0.000000     -0.142870     -0.126130
      3.69023     18.58131     24.91548         0.000000     -0.111289     -0.065443
      1.84512     14.60243     24.63257        -0.000000      0.001515      0.106920
      3.69023      8.03850     24.99111        -0.000000      0.022462      0.068553
      1.84512      2.96966     25.62453         0.000000     -0.066597      0.199125
      1.84512      6.53266     25.25689         0.000000     -0.054153     -0.054204
      3.69023     13.64791     26.07181        -0.000000      0.184712      0.029328
      1.84512      0.43201      9.65726         0.000000     -0.050005     -0.021734
      1.84512      2.39498     13.05070        -0.000000      0.062075     -0.019212
      1.84512      5.37240     15.64603         0.000000     -0.088417     -0.332089
      1.84512      5.99931     19.20931        -0.000000      0.032013     -0.188234
      1.84512      8.53855     22.05158        -0.000000      0.078623     -0.036766
      1.84512     11.05404     25.13734         0.000000     -0.087743      0.067403
 -----------------------------------------------------------------------------------
    total drift:                               -0.032165     -0.020792     -0.056591
```

The slab's point 2, which is its lowest:

```
       N       E                     dE             d eps       ncg     rms          rms(c)
DAV:   1    -0.118017201586E+04   -0.11802E+04   -0.18034E+03 19665   0.165E+02    0.196E+01
DAV:   2    -0.119172408017E+04   -0.11552E+02   -0.10540E+02 22125   0.315E+01    0.673E+00
DAV:   3    -0.119941584283E+04   -0.76918E+01   -0.40650E+01 22020   0.337E+01    0.179E+01
DAV:   4    -0.119187806460E+04    0.75378E+01   -0.32582E+01 22215   0.179E+01    0.526E+00
DAV:   5    -0.119234050158E+04   -0.46244E+00   -0.23522E+00 21570   0.612E+00    0.415E+00
DAV:   6    -0.119240572603E+04   -0.65224E-01   -0.53855E-01 21990   0.306E+00    0.378E+00
DAV:   7    -0.119241449756E+04   -0.87715E-02   -0.11920E-01 23685   0.133E+00    0.333E+00
DAV:   8    -0.119241753598E+04   -0.30384E-02   -0.39515E-02 21975   0.987E-01    0.259E+00
DAV:   9    -0.119242819351E+04   -0.10658E-01   -0.55323E-02 20460   0.176E+00    0.710E-01
DAV:  10    -0.119243678502E+04   -0.85915E-02   -0.36266E-02 21225   0.104E+00    0.113E+00
DAV:  11    -0.119243460062E+04    0.21844E-02   -0.13074E-02 20640   0.721E-01    0.963E-01
DAV:  12    -0.119243119172E+04    0.34089E-02   -0.95628E-03 20670   0.688E-01    0.474E-01
DAV:  13    -0.119243167102E+04   -0.47929E-03   -0.53369E-03 20370   0.334E-01    0.341E-01
DAV:  14    -0.119243186514E+04   -0.19412E-03   -0.12821E-03 20295   0.211E-01    0.306E-01
DAV:  15    -0.119243204284E+04   -0.17770E-03   -0.67433E-04 20580   0.144E-01    0.141E-01
DAV:  16    -0.119243216566E+04   -0.12282E-03   -0.31329E-04 18750   0.101E-01    0.566E-02
DAV:  17    -0.119243225821E+04   -0.92550E-04   -0.17366E-04 14520   0.760E-02    0.651E-02
DAV:  18    -0.119243228736E+04   -0.29153E-04   -0.82286E-05 12075   0.781E-02    0.381E-02
DAV:  19    -0.119243230049E+04   -0.13127E-04   -0.30188E-05  9375   0.374E-02
   1 F= -.11924323E+04 E0= -.11923488E+04  d E =-.167046E+00

  FREE ENERGIE OF THE ION-ELECTRON SYSTEM (eV)
  ---------------------------------------------------
  free  energy   TOTEN  =     -1192.43230049 eV

  energy  without entropy=    -1192.26525472  energy(sigma->0) =    -1192.34877760

 dipolmoment           0.000000      0.000000      0.012846 electrons x Angstroem

 POSITION                                       TOTAL-FORCE (eV/Angst)
 -----------------------------------------------------------------------------------
      1.84512      7.37237      8.43285        -0.000000      0.000097      0.020641
      1.84512     16.13855      9.12073        -0.000000      0.124288     -0.076429
      3.69023     11.67721      9.61208        -0.000000      0.079648      0.004043
      3.69023      6.69842     10.51059        -0.000000      0.051284     -0.008895
      1.84512      9.26972     11.04821         0.000000     -0.082740     -0.003090
      1.84512     18.05893     11.91131        -0.000000      0.065989      0.158190
      3.69023     13.58510     12.63318        -0.000000      0.092364     -0.002677
      3.69023      8.40129     13.70075        -0.000000      0.128743     -0.031026
      1.84512     11.16229     14.14132        -0.000000      0.015580      0.044492
      1.84512     20.01232     15.12592        -0.000000      0.023636     -0.486530
      3.69023     15.55248     15.68419        -0.000000      0.051799     -0.012392
      3.69023     10.48189     16.71394        -0.000000      0.031791     -0.027652
      1.84512     13.05238     17.20069         0.000000     -0.019478      0.011037
      3.69023      0.81866     18.19061        -0.000000      0.052739     -0.120872
      3.69023     17.39993     18.81332        -0.000000      0.058176      0.039651
      3.69023     12.23995     19.81715         0.000000     -0.148657      0.144762
      1.84512     14.95318     20.30146         0.000000     -0.017704      0.065604
      3.69023      2.89125     21.19095        -0.000000      0.003353      0.046942
      3.69023     19.35506     21.88176        -0.000000      0.077020     -0.071169
      3.69023     14.08255     22.92007        -0.000000      0.032057     -0.009210
      1.84512     16.90839     23.48914        -0.000000      0.000156     -0.015232
      3.69023      4.83483     24.41246         0.000000     -0.083602     -0.135237
      1.84512      0.33516     24.67953        -0.000000      0.034104      0.014253
      3.69023     16.09794     25.57481        -0.000000      0.028954     -0.027534
      1.84512     10.15869      8.04891        -0.000000      0.022583      0.021905
      1.84512     13.49656      8.26671         0.000000     -0.002165     -0.003056
      1.84512     18.77505      8.61350        -0.000000      0.002101      0.022662
      3.69023      8.94571      9.22703         0.000000     -0.039554     -0.028312
      1.84512      4.98966      9.21060        -0.000000      0.068586      0.008039
      3.69023      3.98773     10.58645         0.000000     -0.048022     -0.002873
      3.69023     14.34210      9.79570         0.000000     -0.085699     -0.011014
      3.69023     17.81227      9.99430         0.000000     -0.060795     -0.089059
      1.84512     12.13846     11.37872         0.000000     -0.013067      0.009356
      1.84512     15.30855     11.53337         0.000000     -0.012740      0.047114
      3.69023     10.60630     12.36184         0.000000     -0.029100      0.031224
      1.84512      7.03003     12.40663        -0.000000      0.007138      0.013004
      1.84512     20.90126     12.24588        -0.000000      0.003277      0.004563
      3.69023     16.33727     13.01982         0.000000     -0.057927      0.008555
      3.69023      5.38380     12.91083         0.000000     -0.031614      0.001182
      3.69023     19.59773     13.15804        -0.000000      0.008759     -0.042143
      1.84512     14.06423     14.46069        -0.000000      0.033928      0.151806
      1.84512     17.30600     14.60476         0.000000     -0.026915     -0.058160
      3.69023     12.59764     15.36376        -0.000000      0.046128      0.080988
      1.84512      8.94172     15.52707        -0.000000      0.022901      0.039546
      3.69023      2.27858     15.71261         0.000000     -0.063926      0.467534
      3.69023     18.26517     16.16549         0.000000     -0.068388     -0.019450
      1.84512      0.65798     16.21056         0.000000     -0.042739      0.127599
      3.69023      7.82441     16.82201         0.000000     -0.079085     -0.010780
      1.84512     15.91876     17.58190         0.000000     -0.034855      0.025583
      1.84512     19.17359     17.72298        -0.000000      0.011814      0.015874
      3.69023      3.56768     17.96696        -0.000000      0.101731     -0.101346
      3.69023     14.42053     18.50145         0.000000     -0.017615      0.036747
      1.84512     10.80573     18.59616         0.000000     -0.031615     -0.022411
      3.69023      9.17735     19.17919        -0.000000      0.036764     -0.077747
      3.69023     20.13272     19.26267        -0.000000      0.074125      0.027171
      1.84512      2.50357     19.27608         0.000000     -0.107011     -0.155563
      1.84512     17.81530     20.69651         0.000000     -0.017709      0.003431
      3.69023      0.14507     20.80122         0.000000     -0.023011      0.058463
      3.69023     16.32015     21.65764         0.000000     -0.006853      0.033549
      1.84512     12.72487     21.62509         0.000000     -0.003903      0.006992
      3.69023      5.73271     21.75534        -0.000000      0.040838      0.008501
      1.84512      1.17665     22.28289         0.000000     -0.043276      0.027530
      3.69023     11.33022     22.49122         0.000000     -0.060209      0.017761
      1.84512      4.34893     22.57198         0.000000     -0.018656      0.000855
      1.84512     19.72119     23.76769         0.000000     -0.007934     -0.007896
      3.69023      2.15937     24.04087        -0.000000      0.021171      0.018930
      3.69023     18.50571     24.94431        -0.000000      0.001395      0.020808
      1.84512     14.54781     24.66799        -0.000000      0.003074     -0.005386
      3.69023      8.04358     25.04589        -0.000000      0.003421      0.021901
      1.84512      2.89952     25.66046         0.000000     -0.052691      0.025738
      1.84512      6.52749     25.22808        -0.000000      0.032566      0.104181
      3.69023     13.61984     26.12551         0.000000     -0.054534      0.062343
      1.84512      0.35681      9.64736         0.000000     -0.021281      0.000904
      1.84512      2.42251     13.03807         0.000000     -0.001302     -0.022393
      1.84512      5.37240     15.64603         0.000000     -0.040185     -0.344068
      1.84512      5.99931     19.20931        -0.000000      0.017801     -0.041329
      1.84512      8.56538     22.04476        -0.000000      0.023602     -0.029111
      1.84512     10.98500     25.21506        -0.000000      0.021077     -0.001910
 -----------------------------------------------------------------------------------
    total drift:                               -0.032051     -0.006903     -0.040615
```

The whole job in r²SCAN+rVV10, with the crystal's run, took 154 minutes on a machine with 60 CPU cores. For each point the relaxation's driver returned the following. Its force is the largest on a free atom, after the crystal's are taken off.

| Point | Energy (eV) | Work added back (eV) | Largest force (eV/Å) | Surface energy (J/m²) | Expected further fall (J/m²) | Electronic cycles |
| --- | --- | --- | --- | --- | --- | --- |
| 1 | −1192.2348 | −0.0547 | 0.327 | 1.3484 | 0.0129 | 25 |
| 2 | −1192.3488 | −0.0616 | 0.086 | 1.3359 | 0.0008 | 19 |

At the lowest point, γ = (E_slab + W − N e_crystal)/2A = (−1192.3488 + (−0.0616) − 78 × (−15.45299))/(2 × 77.50) = 0.08338 eV/Å², or 1.336 J/m². PET-MAD gave 1.433. The largest force on a held atom is 0.49 eV/Å. The relaxation ends here, since a further step is expected to gain under 0.004 J/m².

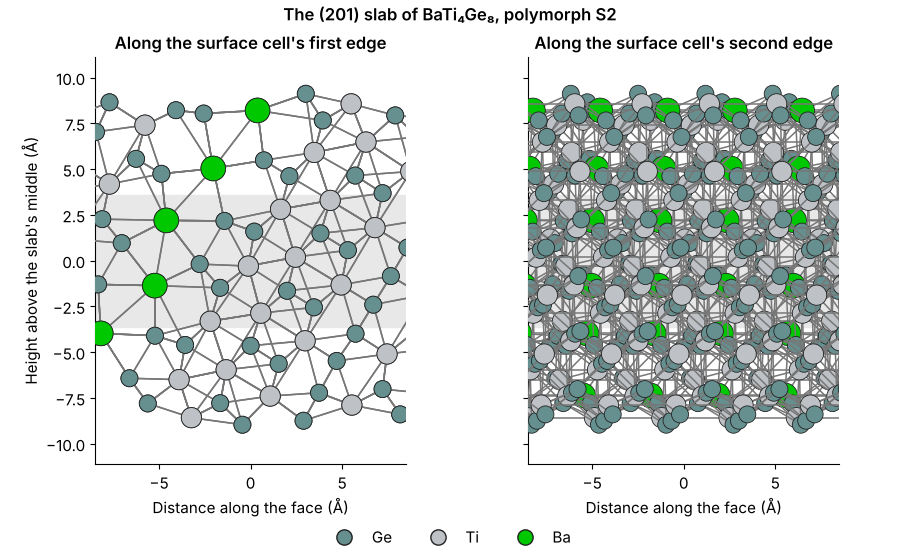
The (201) slab at its lowest point in DFT, seen edge on from two directions, with vacuum above and below. The grey band spans the atoms that were held where the crystal has them.

To test the thickness, the same cut is relaxed in PET-MAD with more repeats and a deeper skin of free atoms, in the cut's own symmetry. It returned:

| Atoms | Thickness (Å) | Energy (eV) | Crystal's energy per atom (eV) | γ (J/m²) |
| --- | --- | --- | --- | --- |
| 78 | 18.22 | −466.0455 | −6.152676 | 1.4331 |
| 117 | 27.52 | −706.0935 | −6.152676 | 1.4234 |

Once relaxed it has Ge and Ti outermost. The atom that moved most is Ge 30, by 0.89 Å. The atoms are numbered in the order of VASP's output. In the table x and y lie in the face and z is the height above the slab's middle, all in Å. The move is from the atom's place in the crystal, and a positive outward move is away from the middle. Neighbours are counted out to the bonds' cutoffs.

| Atom | x | y | z | Move | Outward | Neighbours in the crystal, as cut and relaxed |
| --- | --- | --- | --- | --- | --- | --- |
| Ti 1 | 1.845 | 7.372 | −8.578 | 0.534 | −0.533 | 17, 9, 9 |
| Ti 2 | 1.845 | 16.139 | −7.891 | 0.234 | −0.231 | 14, 10, 10 |
| Ti 3 | 3.690 | 11.677 | −7.399 | 0.099 | −0.099 | 16, 14, 14 |
| Ti 4 | 3.690 | 6.698 | −6.501 | 0.180 | +0.006 | 15, 14, 14 |
| Ti 5 | 1.845 | 9.270 | −5.963 | 0.061 | −0.047 | 17, 17, 17 |
| Ti 6 | 1.845 | 18.059 | −5.100 | 0.069 | +0.051 | 13, 13, 13 |
| Ti 7 | 3.690 | 13.585 | −4.378 | 0.049 | −0.041 | 16, 16, 16 |
| Ti 8 | 3.690 | 8.401 | −3.311 | held |  | 15, 15, 15 |
| Ti 9 | 1.845 | 11.162 | −2.870 | held |  | 17, 17, 17 |
| Ti 10 | 1.845 | 20.012 | −1.885 | held |  | 13, 13, 13 |
| Ti 11 | 3.690 | 15.552 | −1.327 | held |  | 16, 16, 16 |
| Ti 12 | 3.690 | 10.482 | −0.297 | held |  | 15, 15, 15 |
| Ti 13 | 1.845 | 13.052 | 0.189 | held |  | 17, 17, 17 |
| Ti 14 | 3.690 | 0.819 | 1.179 | held |  | 14, 14, 14 |
| Ti 15 | 3.690 | 17.400 | 1.802 | held |  | 16, 16, 16 |
| Ti 16 | 3.690 | 12.240 | 2.806 | held |  | 15, 15, 15 |
| Ti 17 | 1.845 | 14.953 | 3.290 | held |  | 17, 17, 17 |
| Ti 18 | 3.690 | 2.891 | 4.180 | 0.097 | −0.072 | 13, 13, 13 |
| Ti 19 | 3.690 | 19.355 | 4.870 | 0.024 | −0.011 | 16, 16, 16 |
| Ti 20 | 3.690 | 14.083 | 5.909 | 0.091 | −0.081 | 15, 15, 15 |
| Ti 21 | 1.845 | 16.908 | 6.478 | 0.053 | +0.047 | 17, 16, 16 |
| Ti 22 | 3.690 | 4.835 | 7.401 | 0.102 | −0.014 | 13, 11, 11 |
| Ti 23 | 1.845 | 0.335 | 7.668 | 0.311 | −0.305 | 16, 10, 10 |
| Ti 24 | 3.690 | 16.098 | 8.563 | 0.452 | −0.440 | 15, 9, 9 |
| Ge 25 | 1.845 | 10.159 | −8.962 | 0.235 | +0.232 | 8, 6, 6 |
| Ge 26 | 1.845 | 13.497 | −8.745 | 0.162 | +0.156 | 8, 5, 5 |
| Ge 27 | 1.845 | 18.775 | −8.398 | 0.089 | +0.053 | 8, 5, 5 |
| Ge 28 | 3.690 | 8.946 | −7.784 | 0.248 | −0.026 | 9, 8, 8 |
| Ge 29 | 1.845 | 4.990 | −7.801 | 0.127 | +0.085 | 7, 5, 5 |
| Ge 30 | 3.690 | 3.988 | −6.425 | 0.886 | −0.708 | 9, 7, 6 |
| Ge 31 | 3.690 | 14.342 | −7.216 | 0.180 | +0.166 | 8, 8, 8 |
| Ge 32 | 3.690 | 17.812 | −7.017 | 0.035 | −0.019 | 7, 7, 7 |
| Ge 33 | 1.845 | 12.138 | −5.633 | 0.067 | +0.030 | 8, 8, 8 |
| Ge 34 | 1.845 | 15.309 | −5.478 | 0.080 | −0.032 | 8, 8, 8 |
| Ge 35 | 3.690 | 10.606 | −4.650 | 0.042 | −0.020 | 9, 9, 9 |
| Ge 36 | 1.845 | 7.030 | −4.605 | 0.051 | −0.044 | 8, 8, 8 |
| Ge 37 | 3.690 | −0.099 | −4.765 | 0.293 | +0.252 | 8, 8, 8 |
| Ge 38 | 3.690 | 16.337 | −3.992 | 0.032 | +0.007 | 8, 8, 8 |
| Ge 39 | 3.690 | 5.384 | −4.101 | 0.221 | +0.118 | 8, 8, 9 |
| Ge 40 | 3.690 | 19.598 | −3.853 | 0.056 | +0.047 | 7, 7, 7 |
| Ge 41 | 1.845 | 14.064 | −2.551 | held |  | 8, 8, 8 |
| Ge 42 | 1.845 | 17.306 | −2.407 | held |  | 8, 8, 8 |
| Ge 43 | 3.690 | 12.598 | −1.648 | held |  | 9, 9, 9 |
| Ge 44 | 1.845 | 8.942 | −1.484 | held |  | 8, 8, 8 |
| Ge 45 | 3.690 | 2.279 | −1.299 | held |  | 8, 8, 8 |
| Ge 46 | 3.690 | 18.265 | −0.846 | held |  | 8, 8, 8 |
| Ge 47 | 1.845 | 0.658 | −0.801 | held |  | 6, 6, 7 |
| Ge 48 | 3.690 | 7.824 | −0.189 | held |  | 9, 9, 9 |
| Ge 49 | 1.845 | 15.919 | 0.571 | held |  | 8, 8, 8 |
| Ge 50 | 1.845 | 19.174 | 0.712 | held |  | 8, 8, 8 |
| Ge 51 | 3.690 | 3.568 | 0.956 | held |  | 8, 8, 8 |
| Ge 52 | 3.690 | 14.421 | 1.490 | held |  | 9, 9, 9 |
| Ge 53 | 1.845 | 10.806 | 1.585 | held |  | 7, 7, 7 |
| Ge 54 | 3.690 | 9.177 | 2.168 | held |  | 9, 9, 9 |
| Ge 55 | 3.690 | 20.133 | 2.251 | held |  | 8, 8, 8 |
| Ge 56 | 1.845 | 2.504 | 2.265 | held |  | 7, 7, 7 |
| Ge 57 | 1.845 | 17.815 | 3.685 | 0.020 | −0.013 | 8, 8, 8 |
| Ge 58 | 3.690 | 0.145 | 3.790 | 0.042 | −0.001 | 8, 8, 8 |
| Ge 59 | 3.690 | 16.320 | 4.646 | 0.033 | +0.015 | 9, 9, 9 |
| Ge 60 | 1.845 | 12.725 | 4.614 | 0.066 | −0.038 | 8, 8, 7 |
| Ge 61 | 3.690 | 5.733 | 4.744 | 0.059 | −0.044 | 8, 8, 8 |
| Ge 62 | 1.845 | 1.177 | 5.272 | 0.098 | −0.045 | 8, 8, 8 |
| Ge 63 | 3.690 | 11.330 | 5.480 | 0.166 | +0.162 | 8, 8, 8 |
| Ge 64 | 1.845 | 4.349 | 5.561 | 0.067 | +0.067 | 7, 7, 7 |
| Ge 65 | 1.845 | 19.721 | 6.756 | 0.065 | +0.006 | 8, 7, 7 |
| Ge 66 | 3.690 | 2.159 | 7.030 | 0.189 | +0.135 | 8, 8, 8 |
| Ge 67 | 3.690 | 18.506 | 7.933 | 0.336 | +0.280 | 9, 7, 7 |
| Ge 68 | 1.845 | 14.548 | 7.657 | 0.197 | −0.160 | 8, 8, 8 |
| Ge 69 | 3.690 | 8.044 | 8.035 | 0.054 | +0.033 | 8, 6, 6 |
| Ge 70 | 1.845 | 2.900 | 8.649 | 0.213 | +0.194 | 8, 5, 5 |
| Ge 71 | 1.845 | 6.527 | 8.217 | 0.319 | −0.283 | 6, 4, 5 |
| Ge 72 | 3.690 | 13.620 | 9.114 | 0.074 | +0.003 | 9, 6, 6 |
| Ba 73 | 1.845 | 0.357 | −7.364 | 0.273 | +0.261 | 14, 11, 8 |
| Ba 74 | 1.845 | 2.423 | −3.973 | 0.389 | −0.198 | 12, 12, 14 |
| Ba 75 | 1.845 | 5.372 | −1.365 | held |  | 14, 14, 14 |
| Ba 76 | 1.845 | 5.999 | 2.198 | held |  | 14, 14, 14 |
| Ba 77 | 1.845 | 8.565 | 5.033 | 0.130 | −0.096 | 12, 12, 13 |
| Ba 78 | 1.845 | 10.985 | 8.204 | 0.290 | +0.268 | 14, 11, 10 |

These are the cut slab's bonds that have an atom within 2 Å of the outermost ones, with the same pairs of atoms after relaxing.

| Bond | Count | Mean and range as cut (Å) | Relaxed (Å) |
| --- | --- | --- | --- |
| Ba–Ba | 4 | 3.764 (3.69 to 3.84) | 3.835 (3.69 to 3.99) |
| Ba–Ge | 18 | 3.436 (3.19 to 3.69) | 3.552 (3.22 to 4.18) |
| Ge–Ge | 18 | 2.545 (2.50 to 2.60) | 2.528 (2.40 to 2.71) |
| Ge–Ti | 55 | 2.730 (2.51 to 3.17) | 2.724 (2.49 to 3.24) |
| Ti–Ti | 18 | 3.555 (3.24 to 3.69) | 3.394 (2.86 to 3.76) |

The surface stress f is the face's pull on the crystal along it. VASP printed these stresses for the slab's lowest point and then for the crystal, where a negative one is tension. x and y are those of the coordinates above, in which the surface cell's edges are (3.690, 0.000) and (1.845, 21.000) Å.

```
  Direction    XX          YY          ZZ          XY          YZ          ZX
  in kB      -4.55222   -10.43881    -3.13079     0.00000    -1.15865     0.00000

  Direction    XX          YY          ZZ          XY          YZ          ZX
  in kB      -8.87612    -5.74736    -7.13790     0.00000    -0.86867    -0.00000
```

With the slab's cell of 2636.6 Å³, and the 1441.5 Å³ that its atoms fill in the crystal, f = −0.01 (σ_slab V_slab − σ_crystal V_crystal)/2A in N/m. So f_xx = −0.01 × (−4.552 × 2636.6 − (−8.876) × 1441.5)/(2 × 77.50) = −0.05 N/m, and likewise f_yy = 1.24 and f_xy = 0.00. Its principal values are −0.05 and 1.24 N/m. A positive value means that the face would shrink, and each is the mean of the slab's two sides.

At point 1, one step from the lowest, the slab's stress was:

```
  Direction    XX          YY          ZZ          XY          YZ          ZX
  in kB      -4.33123   -11.36059    -1.81002     0.00000    -1.54391     0.00000
```

That step changes a principal value by at most 0.16 N/m.

The error bar of this face's principal stresses, in N/m, is 0.157 for the last step and 0.015 for the mesh, as tested on (100), which combine as √(0.157² + 0.015²) = 0.158. It leaves out the thickness and the held atoms.

By Tersoff and Hamann's rule, an STM's current follows the density of the states between the Fermi level and the bias, at the tip. The tip is set to follow the density that those states have on average 2.5 Å above the outermost atom, or 8 times their largest near 5 Å if that is more. From VASP's partial densities the program returned:

| States | Window on the slab's zero (eV) | Levels in it | Density followed (e/Å³) | Lowest and highest tip (Å) | Corrugation (Å) |
| --- | --- | --- | --- | --- | --- |
| filled | 1.17 to 1.67 | 97 | 1.06e−04 | 1.37 and 3.06 | 1.69 |
| empty | 1.67 to 2.17 | 87 | 1.48e−04 | 1.27 and 3.09 | 1.82 |

The tip is kept between −2.0 and 5 Å. An image that rests on few levels depends on the k-mesh.

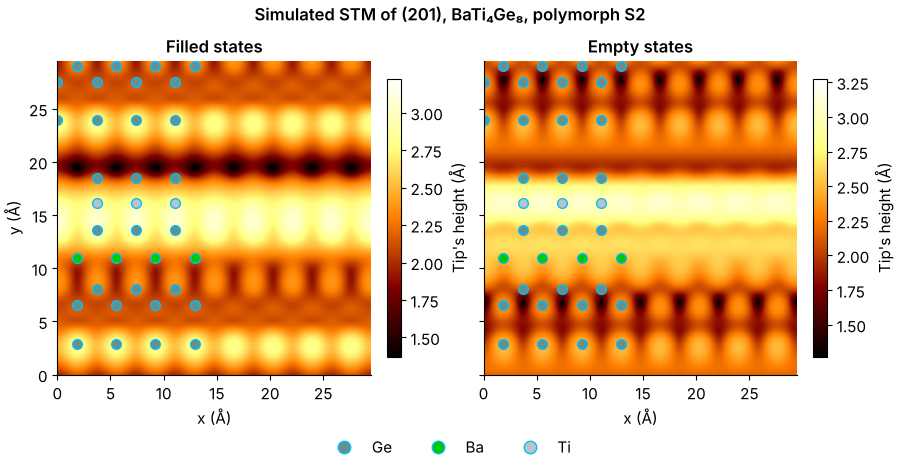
The (201) slab's upper side in a simulated constant-current STM, from its filled and empty states within 0.5 eV of the Fermi level. Heights are from the outermost atom, and the atoms within 1.2 Å of that are marked in the left half.

#### The (2 0 −1) face

The slab has 78 atoms in 2 repeats of the crystal, and as cut is 18.2 Å thick between its outermost atoms, with 15.8 Å of vacuum. Its surface cell is 3.690 by 20.994 Å at 85.0°, with an area of 77.17 Å², and its k-mesh is 9×2×1. The cut breaks 8 Ti–Ti bonds, 14 Ge–Ti bonds, 4 Ba–Ge bonds, 3 Ge–Ge bonds and 1 Ba–Ba bond in each surface cell. For speed the projectors are applied in real space, here and in the crystal's run. Its two sides differ, so a dipole correction is applied, and the energy is the mean of the two. The 28 atoms nearest the middle are held.

The crystal itself is calculated first, in a cell with the same surface vectors and a 9×2×4 mesh, so that errors of the mesh cancel. VASP printed:

```
  FREE ENERGIE OF THE ION-ELECTRON SYSTEM (eV)
  ---------------------------------------------------
  free  energy   TOTEN  =      -602.70244941 eV

  energy  without entropy=     -602.62471286  energy(sigma->0) =     -602.66358113

 POSITION                                       TOTAL-FORCE (eV/Angst)
 -----------------------------------------------------------------------------------
      1.84511      1.02340      4.91110         0.000000     -0.074354      0.058232
      3.69023     14.96777      2.81092        -0.000000      0.010396      0.008790
      1.84512     14.22600      0.30211        -0.000000      0.000333      0.010381
      1.84512     17.45919      4.34163        -0.000000      0.071318      0.013338
      1.84511     -0.91905      8.05338         0.000000      0.038572     -0.064678
      3.69023     13.07840      5.91867         0.000000     -0.008309      0.004814
      1.84512     12.26924      3.28401        -0.000000      0.039131      0.021335
      1.84511     15.52022      7.41489        -0.000000      0.066605      0.039383
      1.84512      2.83856      1.72138        -0.000000      0.097677      0.067623
      3.69023     11.16731      9.07116        -0.000000      0.008572     -0.013825
      1.84512     10.29741      6.41400        -0.000000      0.041841      0.042345
      1.84511     19.32248      1.20309        -0.000000      0.052868      0.065970
      3.69023      0.61497      6.83479        -0.000000      0.039351      0.001246
      1.84511     16.39384      1.56696        -0.000000     -0.002650      0.008592
      1.84512     11.43707      0.26839         0.000000     -0.001230     -0.053367
      1.84511      1.89279      7.77637         0.000000     -0.026640      0.022950
      3.69023     12.69983      1.45033        -0.000000      0.004962      0.008410
      3.69023     17.86733      2.45874         0.000000     -0.008656     -0.009337
      3.69023     -0.71755      3.85303         0.000000     -0.029276     -0.037866
      1.84512     -1.69229      5.40803        -0.000000      0.009171     -0.003284
      3.69023      4.52631      0.67357         0.000000     -0.064158      0.023662
      1.84512     14.43603      4.62229         0.000000      0.000462     -0.008684
      1.84512      9.60146      3.58958         0.000000     -0.035325     -0.052312
      1.84512      5.70983      1.88748         0.000000      0.002758     -0.008733
      3.69023     10.87305      4.60641         0.000000     -0.004748      0.002202
      3.69023     15.93863      5.53468         0.000000     -0.036597      0.000587
      3.69023     -2.64216      6.97444         0.000000     -0.045696     -0.014784
      1.84511     -3.61235      8.49422         0.000000     -0.011287     -0.019644
      3.69023      2.64307      3.71611         0.000000      0.019878     -0.067445
      1.84512     12.49613      7.72095         0.000000     -0.032353     -0.028811
      1.84512      7.25751      7.32730         0.000000     -0.080150     -0.001680
      1.84511      4.29379      4.06433        -0.000000      0.009770      0.010076
      3.69023      8.91993      7.72933        -0.000000      0.002561      0.019635
      3.69023     14.01668      8.63740         0.000000     -0.019672     -0.022087
      3.69023      1.11437      0.71143         0.000000     -0.044454     -0.051303
      1.84512      0.18883      2.27824         0.000000     -0.032044      0.012718
      3.69023      4.30002      6.79493         0.000000     -0.005572      0.003922
      3.69023      8.48342      1.00007        -0.000000      0.015323      0.000536
      3.69023      7.18294      4.60890        -0.000000      0.031622      0.011097
 -----------------------------------------------------------------------------------
    total drift:                                0.002699     -0.015868     -0.046466
```

Its 39 atoms have −602.6636 eV, or −15.45291 eV each, and its largest force is 0.119 eV/Å. Those leftover forces are taken off the slab's, and the work that they do is added back to its energy, so that only the face moves the atoms.

The slab's point 1:

```
       N       E                     dE             d eps       ncg     rms          rms(c)
DAV:   1    -0.119723281415E+04   -0.11972E+04   -0.37073E+01 17010   0.291E+01    0.149E+01
DAV:   2    -0.123484015727E+04   -0.37607E+02   -0.15819E+02 18360   0.528E+01    0.373E+01
DAV:   3    -0.119735296592E+04    0.37487E+02   -0.65591E+01 18795   0.340E+01    0.174E+01
DAV:   4    -0.119248439850E+04    0.48686E+01   -0.20601E+01 18810   0.134E+01    0.710E+00
DAV:   5    -0.119273703897E+04   -0.25264E+00   -0.24527E+00 19725   0.631E+00    0.543E+00
DAV:   6    -0.119233632069E+04    0.40072E+00   -0.10796E+00 21660   0.474E+00    0.317E+00
DAV:   7    -0.119226507922E+04    0.71241E-01   -0.70062E-01 21915   0.335E+00    0.224E+00
DAV:   8    -0.119227140767E+04   -0.63285E-02   -0.22379E-01 19515   0.215E+00    0.196E+00
DAV:   9    -0.119226989896E+04    0.15087E-02   -0.93726E-02 20640   0.149E+00    0.154E+00
DAV:  10    -0.119226831002E+04    0.15889E-02   -0.18346E-01 20175   0.178E+00    0.690E-01
DAV:  11    -0.119226940718E+04   -0.10972E-02   -0.66917E-02 19830   0.113E+00    0.388E-01
DAV:  12    -0.119227094892E+04   -0.15417E-02   -0.14828E-02 22845   0.449E-01    0.381E-01
DAV:  13    -0.119227179704E+04   -0.84812E-03   -0.33249E-03 22635   0.227E-01    0.312E-01
DAV:  14    -0.119227507902E+04   -0.32820E-02   -0.31285E-03 19635   0.250E-01    0.132E-01
DAV:  15    -0.119227764456E+04   -0.25655E-02   -0.21069E-03 19140   0.217E-01    0.835E-02
DAV:  16    -0.119227879188E+04   -0.11473E-02   -0.77391E-04 18075   0.123E-01    0.679E-02
DAV:  17    -0.119228035675E+04   -0.15649E-02   -0.59480E-04 17505   0.938E-02    0.479E-02
DAV:  18    -0.119228200211E+04   -0.16454E-02   -0.59590E-04 14910   0.819E-02    0.431E-02
DAV:  19    -0.119228375368E+04   -0.17516E-02   -0.88884E-04 13845   0.718E-02    0.470E-02
DAV:  20    -0.119228500403E+04   -0.12504E-02   -0.10199E-03 14685   0.708E-02    0.300E-02
DAV:  21    -0.119228549638E+04   -0.49235E-03   -0.36830E-04 12210   0.510E-02    0.209E-02
DAV:  22    -0.119228585434E+04   -0.35797E-03   -0.32011E-04 11205   0.436E-02    0.172E-02
DAV:  23    -0.119228598418E+04   -0.12983E-03   -0.31879E-04 11715   0.433E-02    0.139E-02
DAV:  24    -0.119228601518E+04   -0.31005E-04   -0.10412E-04 10725   0.344E-02    0.121E-02
DAV:  25    -0.119228602971E+04   -0.14524E-04   -0.60188E-05 10215   0.304E-02
   1 F= -.11922860E+04 E0= -.11921983E+04  d E =-.175443E+00

  FREE ENERGIE OF THE ION-ELECTRON SYSTEM (eV)
  ---------------------------------------------------
  free  energy   TOTEN  =     -1192.28602971 eV

  energy  without entropy=    -1192.11058689  energy(sigma->0) =    -1192.19830830

 dipolmoment           0.000000      0.000000     -0.037185 electrons x Angstroem

 POSITION                                       TOTAL-FORCE (eV/Angst)
 -----------------------------------------------------------------------------------
      1.84511     12.30565      8.42961         0.000000     -0.280033      0.065118
      1.84511     17.50813      9.23303        -0.000000      0.205620      0.316334
      1.84512      1.11572      9.71064        -0.000000      0.089107     -0.248405
      3.69023     13.09721     10.49743        -0.000000      0.141609      0.010626
      1.84511     10.28857     11.11359        -0.000000      0.000846      0.028742
      1.84511     15.51091     12.09443        -0.000000      0.219921     -0.068717
      3.69023     20.03088     12.75336        -0.000000      0.113209     -0.029773
      3.69023     11.16731     13.68714        -0.000000      0.075723     -0.044538
      1.84512      8.56810     14.25764         0.000000     -0.183729     -0.147167
      1.84511     13.66458     15.15862        -0.000000      0.006667      0.052159
      3.69023     18.09362     15.67691        -0.000000      0.087753      0.249691
      3.69023      9.30987     16.76645         0.000000     -0.003919     -0.008829
      1.84512      6.61134     17.23954        -0.000000      0.004198      0.085986
      1.84511     11.80129     18.29716        -0.000000      0.084537     -0.031178
      3.69023     16.27846     18.86663         0.000000     -0.055472      0.096322
      3.69023      7.42051     19.87420        -0.000000      0.043520     -0.050190
      1.84512      4.63951     20.36953        -0.000000      0.053872     -0.105903
      1.84512      9.84676     21.32257        -0.000000      0.058807      0.085811
      3.69023     14.33290     22.00557         0.000000     -0.085095      0.075929
      3.69023      5.47766     22.92392        -0.000000      0.012167      0.108772
      1.84512      2.88522     23.55227        -0.000000      0.029084      0.026205
      1.84512      7.94294     24.37229        -0.000000      0.016131      0.102953
      3.69023     12.43898     24.85513        -0.000000      0.156365     -0.103454
      3.69023      3.57415     25.61244        -0.000000      0.269596     -0.179458
      1.84512      9.75497      7.92767        -0.000000      0.172247      0.095776
      3.69023      2.54953      8.50318        -0.000000      0.033596      0.094376
      1.84511     20.12187      8.33142         0.000000     -0.029522     -0.252822
      1.84512      4.08851      8.62340        -0.000000      0.050027      0.033506
      3.69023     10.74176      9.35360         0.000000     -0.003616     -0.136047
      1.84511     14.73240      9.03714         0.000000     -0.143598      0.053893
      3.69023     19.36993      9.89151         0.000000     -0.152079      0.115527
      3.69023     15.95815     10.24080         0.000000     -0.134884     -0.158357
      3.69023      0.61303     11.51424        -0.000000      0.038599     -0.037675
      1.84511     18.35676     11.64470         0.000000     -0.167999     -0.161591
      1.84512      7.34095     11.77800         0.000000     -0.003377     -0.051746
      1.84511     12.54708     12.33195         0.000000     -0.185512     -0.059153
      3.69023      8.90484     12.38472         0.000000     -0.003712     -0.018659
      1.84512      1.94641     12.42022         0.000000     -0.081936      0.047185
      3.69023     17.33198     13.11932        -0.000000      0.013294     -0.028133
      3.69023     14.02784     13.29028         0.000000     -0.046380     -0.004191
      1.84512      5.77917     14.22392        -0.000000      0.175458      0.034015
      1.84511     19.78137     14.62910         0.000000     -0.158635      0.263320
      1.84511     16.36943     14.66696        -0.000000      0.069943      0.063461
      3.69023      7.04193     15.40586         0.000000     -0.086872     -0.064257
      1.84511     10.73594     15.52250        -0.000000      0.004355     -0.016888
      1.84512      0.05194     15.84301        -0.000000      0.067839      0.057596
      3.69023     15.44389     16.23377        -0.000000      0.058122      0.047618
      3.69023     12.20943     16.41427         0.000000     -0.011474      0.012576
      1.84512      3.94356     17.54511        -0.000000      0.033144     -0.051236
      1.84511     17.89813     17.67164         0.000000     -0.028222     -0.074887
      1.84511     14.53751     17.80856         0.000000     -0.098709     -0.009320
      3.69023     19.54885     18.01986         0.000000     -0.000526     -0.068699
      3.69023      5.21515     18.56194         0.000000     -0.046238     -0.030655
      1.84512      8.77813     18.57782        -0.000000      0.022239     -0.071287
      3.69023     13.56277     19.36356         0.000000     -0.041966     -0.001695
      3.69023     10.28073     19.49021        -0.000000      0.035238     -0.171997
      1.84511     15.84237     20.79026        -0.000000      0.020238      0.033794
      1.84511     12.58440     20.94330         0.000000     -0.097604      0.016919
      1.84512      1.54180     21.25667         0.000000     -0.233124     -0.096329
      1.84512      6.87038     21.66535         0.000000     -0.043108     -0.053673
      3.69023      3.20252     21.62671        -0.000000      0.133069      0.101100
      3.69023     17.14372     21.70549         0.000000     -0.023502      0.002017
      3.69023     11.56926     22.44596         0.000000     -0.008098     -0.020639
      3.69023      8.41924     22.60951         0.000000     -0.046973      0.087879
      1.84512      0.12041     23.51437        -0.000000      0.100531     -0.082460
      1.84511     14.06656     23.91807        -0.000000      0.023024      0.139028
      1.84511     10.61199     24.24410         0.000000     -0.001656     -0.136317
      3.69023      1.17812     24.84994        -0.000000      0.095555      0.125136
      1.84512      5.17085     24.74029         0.000000     -0.055477      0.252550
      3.69023     15.13443     25.21848         0.000000     -0.105060      0.041208
      3.69023      9.79605     25.76542         0.000000     -0.088996     -0.009153
      3.69023      6.40934     25.91188         0.000000     -0.085427     -0.052530
      3.69023      7.20810      8.99816        -0.000000      0.066461     -0.087823
      3.69023      4.38921     11.47877         0.000000     -0.056269     -0.086572
      3.69023      2.82552     14.95560        -0.000000      0.011405      0.106826
      3.69023      1.52504     18.56443         0.000000     -0.009152     -0.150549
      1.84511     19.55087     20.76429        -0.000000      0.062094      0.059733
      1.84511     17.78630     24.26999         0.000000     -0.067257      0.073265
 -----------------------------------------------------------------------------------
    total drift:                                0.025840     -0.092956      0.115863
```

The whole job in r²SCAN+rVV10, with the crystal's run, took 247 minutes on a machine with 60 CPU cores. For each point the relaxation's driver returned the following. Its force is the largest on a free atom, after the crystal's are taken off.

| Point | Energy (eV) | Work added back (eV) | Largest force (eV/Å) | Surface energy (J/m²) | Expected further fall (J/m²) | Electronic cycles |
| --- | --- | --- | --- | --- | --- | --- |
| 1 | −1192.1983 | −0.0258 | 0.344 | 1.3601 | 0.0130 | 25 |

At the lowest point, γ = (E_slab + W − N e_crystal)/2A = (−1192.1983 + (−0.0258) − 78 × (−15.45291))/(2 × 77.17) = 0.08489 eV/Å², or 1.360 J/m². PET-MAD gave 1.442. The largest force on a held atom is 0.31 eV/Å. No step was taken in DFT, so this is its energy at PET-MAD's geometry, and a step is expected to gain 0.0130 J/m².

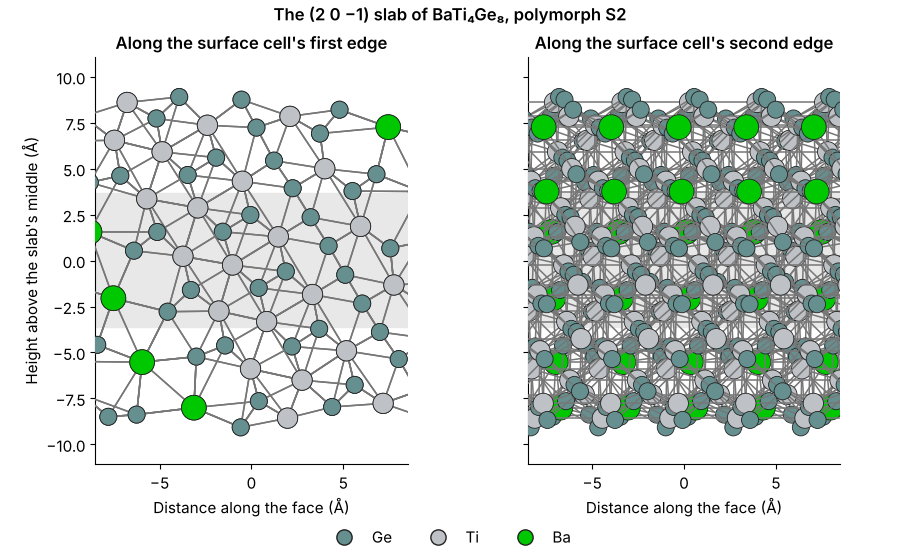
The (2 0 −1) slab as PET-MAD relaxed it, seen edge on from two directions, with vacuum above and below. The grey band spans the atoms that were held where the crystal has them.

To test the thickness, the same cut is relaxed in PET-MAD with more repeats and a deeper skin of free atoms, in the cut's own symmetry. It returned:

| Atoms | Thickness (Å) | Energy (eV) | Crystal's energy per atom (eV) | γ (J/m²) |
| --- | --- | --- | --- | --- |
| 78 | 18.21 | −466.0738 | −6.153416 | 1.4421 |
| 117 | 27.55 | −706.3276 | −6.153416 | 1.4140 |

Once relaxed it has Ge and Ti outermost. The atom that moved most is Ti 1, by 0.53 Å. The atoms are numbered in the order of VASP's output. In the table x and y lie in the face and z is the height above the slab's middle, all in Å. The move is from the atom's place in the crystal, and a positive outward move is away from the middle. Neighbours are counted out to the bonds' cutoffs.

| Atom | x | y | z | Move | Outward | Neighbours in the crystal, as cut and relaxed |
| --- | --- | --- | --- | --- | --- | --- |
| Ti 1 | 1.845 | 12.306 | −8.573 | 0.531 | −0.530 | 15, 9, 9 |
| Ti 2 | 1.845 | 17.508 | −7.770 | 0.280 | −0.275 | 16, 10, 10 |
| Ti 3 | 1.845 | 1.116 | −7.292 | 0.205 | −0.184 | 13, 11, 12 |
| Ti 4 | 3.690 | 13.097 | −6.506 | 0.042 | +0.037 | 17, 16, 16 |
| Ti 5 | 1.845 | 10.289 | −5.889 | 0.084 | −0.084 | 15, 15, 15 |
| Ti 6 | 1.845 | 15.511 | −4.909 | 0.064 | −0.064 | 16, 16, 16 |
| Ti 7 | 3.690 | 20.031 | −4.250 | 0.092 | −0.084 | 13, 13, 14 |
| Ti 8 | 3.690 | 11.167 | −3.316 | held |  | 17, 17, 17 |
| Ti 9 | 1.845 | 8.568 | −2.745 | held |  | 15, 15, 15 |
| Ti 10 | 1.845 | 13.665 | −1.844 | held |  | 16, 16, 16 |
| Ti 11 | 3.690 | 18.094 | −1.326 | held |  | 14, 14, 14 |
| Ti 12 | 3.690 | 9.310 | −0.237 | held |  | 17, 17, 17 |
| Ti 13 | 1.845 | 6.611 | 0.237 | held |  | 15, 15, 15 |
| Ti 14 | 1.845 | 11.801 | 1.294 | held |  | 16, 16, 16 |
| Ti 15 | 3.690 | 16.278 | 1.864 | held |  | 13, 13, 13 |
| Ti 16 | 3.690 | 7.421 | 2.871 | held |  | 17, 17, 17 |
| Ti 17 | 1.845 | 4.640 | 3.367 | held |  | 15, 15, 15 |
| Ti 18 | 1.845 | 9.847 | 4.320 | 0.050 | −0.048 | 16, 16, 16 |
| Ti 19 | 3.690 | 14.333 | 5.003 | 0.005 | −0.003 | 13, 13, 13 |
| Ti 20 | 3.690 | 5.478 | 5.921 | 0.108 | −0.103 | 17, 17, 17 |
| Ti 21 | 1.845 | 2.885 | 6.549 | 0.051 | −0.045 | 15, 14, 14 |
| Ti 22 | 1.845 | 7.943 | 7.369 | 0.141 | −0.126 | 16, 14, 14 |
| Ti 23 | 3.690 | 12.439 | 7.852 | 0.161 | −0.161 | 14, 10, 10 |
| Ti 24 | 3.690 | 3.574 | 8.609 | 0.500 | −0.494 | 17, 9, 9 |
| Ge 25 | 1.845 | 9.755 | −9.075 | 0.317 | +0.278 | 8, 6, 6 |
| Ge 26 | 3.690 | 2.550 | −8.500 | 0.195 | −0.171 | 7, 5, 5 |
| Ge 27 | 1.845 | 20.122 | −8.672 | 0.156 | +0.138 | 8, 5, 5 |
| Ge 28 | 1.845 | 4.089 | −8.380 | 0.213 | +0.057 | 8, 6, 7 |
| Ge 29 | 3.690 | 10.742 | −7.649 | 0.186 | −0.131 | 8, 8, 8 |
| Ge 30 | 1.845 | 14.732 | −7.966 | 0.358 | +0.201 | 9, 7, 7 |
| Ge 31 | 3.690 | 19.370 | −7.111 | 0.200 | +0.133 | 8, 8, 8 |
| Ge 32 | 3.690 | 15.958 | −6.762 | 0.092 | −0.090 | 8, 7, 7 |
| Ge 33 | 3.690 | 0.613 | −5.489 | 0.063 | −0.063 | 7, 7, 7 |
| Ge 34 | 1.845 | 18.357 | −5.358 | 0.102 | −0.054 | 8, 8, 8 |
| Ge 35 | 1.845 | 7.341 | −5.225 | 0.185 | +0.165 | 9, 9, 9 |
| Ge 36 | 1.845 | 12.547 | −4.671 | 0.051 | +0.005 | 9, 9, 9 |
| Ge 37 | 3.690 | 8.905 | −4.618 | 0.042 | −0.039 | 8, 8, 8 |
| Ge 38 | 1.845 | 1.946 | −4.583 | 0.060 | −0.028 | 8, 8, 8 |
| Ge 39 | 3.690 | 17.332 | −3.884 | 0.033 | −0.009 | 8, 8, 8 |
| Ge 40 | 3.690 | 14.028 | −3.713 | 0.039 | −0.037 | 8, 8, 8 |
| Ge 41 | 1.845 | 5.779 | −2.779 | held |  | 9, 9, 9 |
| Ge 42 | 1.845 | 19.781 | −2.374 | held |  | 6, 6, 6 |
| Ge 43 | 1.845 | 16.369 | −2.336 | held |  | 8, 8, 8 |
| Ge 44 | 3.690 | 7.042 | −1.597 | held |  | 7, 7, 7 |
| Ge 45 | 1.845 | 10.736 | −1.480 | held |  | 9, 9, 9 |
| Ge 46 | 1.845 | 0.052 | −1.160 | held |  | 8, 8, 9 |
| Ge 47 | 3.690 | 15.444 | −0.769 | held |  | 8, 8, 8 |
| Ge 48 | 3.690 | 12.209 | −0.589 | held |  | 8, 8, 8 |
| Ge 49 | 1.845 | 3.944 | 0.542 | held |  | 8, 8, 8 |
| Ge 50 | 1.845 | 17.898 | 0.669 | held |  | 7, 7, 7 |
| Ge 51 | 1.845 | 14.538 | 0.806 | held |  | 8, 8, 8 |
| Ge 52 | 3.690 | 19.549 | 1.017 | held |  | 8, 8, 8 |
| Ge 53 | 3.690 | 5.215 | 1.559 | held |  | 8, 8, 8 |
| Ge 54 | 1.845 | 8.778 | 1.575 | held |  | 9, 9, 9 |
| Ge 55 | 3.690 | 13.563 | 2.361 | held |  | 8, 8, 8 |
| Ge 56 | 3.690 | 10.281 | 2.487 | held |  | 8, 8, 8 |
| Ge 57 | 1.845 | 15.842 | 3.787 | 0.028 | 0.000 | 7, 7, 7 |
| Ge 58 | 1.845 | 12.584 | 3.940 | 0.031 | +0.013 | 8, 8, 8 |
| Ge 59 | 1.845 | 1.542 | 4.254 | 0.063 | −0.026 | 9, 9, 9 |
| Ge 60 | 1.845 | 6.870 | 4.662 | 0.034 | −0.011 | 9, 9, 9 |
| Ge 61 | 3.690 | 3.203 | 4.624 | 0.083 | −0.058 | 8, 8, 8 |
| Ge 62 | 3.690 | 17.144 | 4.702 | 0.027 | −0.026 | 8, 8, 8 |
| Ge 63 | 3.690 | 11.569 | 5.443 | 0.074 | −0.004 | 8, 8, 8 |
| Ge 64 | 3.690 | 8.419 | 5.607 | 0.063 | +0.017 | 8, 8, 8 |
| Ge 65 | 1.845 | 0.120 | 6.511 | 0.049 | −0.049 | 9, 8, 8 |
| Ge 66 | 1.845 | 14.067 | 6.915 | 0.076 | −0.051 | 6, 6, 7 |
| Ge 67 | 1.845 | 10.612 | 7.241 | 0.258 | +0.238 | 8, 8, 8 |
| Ge 68 | 3.690 | 1.178 | 7.847 | 0.231 | +0.105 | 7, 5, 5 |
| Ge 69 | 1.845 | 5.171 | 7.737 | 0.153 | −0.122 | 9, 8, 8 |
| Ge 70 | 3.690 | 15.134 | 8.215 | 0.176 | +0.036 | 8, 5, 5 |
| Ge 71 | 3.690 | 9.796 | 8.762 | 0.192 | +0.192 | 8, 5, 5 |
| Ge 72 | 3.690 | 6.409 | 8.909 | 0.213 | +0.158 | 8, 6, 6 |
| Ba 73 | 3.690 | 7.208 | −8.005 | 0.228 | +0.227 | 14, 11, 11 |
| Ba 74 | 3.690 | 4.389 | −5.524 | 0.112 | −0.068 | 14, 14, 14 |
| Ba 75 | 3.690 | 2.826 | −2.047 | held |  | 12, 12, 12 |
| Ba 76 | 3.690 | 1.525 | 1.561 | held |  | 14, 14, 14 |
| Ba 77 | 1.845 | 19.551 | 3.761 | 0.014 | +0.014 | 14, 14, 14 |
| Ba 78 | 1.845 | 17.786 | 7.267 | 0.295 | −0.025 | 12, 9, 10 |

These are the cut slab's bonds that have an atom within 2 Å of the outermost ones, with the same pairs of atoms after relaxing.

| Bond | Count | Mean and range as cut (Å) | Relaxed (Å) |
| --- | --- | --- | --- |
| Ba–Ba | 4 | 3.709 (3.62 to 3.84) | 3.765 (3.69 to 3.92) |
| Ba–Ge | 17 | 3.405 (3.21 to 3.69) | 3.475 (3.22 to 3.81) |
| Ge–Ge | 20 | 2.545 (2.46 to 2.60) | 2.552 (2.41 to 2.75) |
| Ge–Ti | 56 | 2.733 (2.51 to 3.05) | 2.736 (2.50 to 3.23) |
| Ti–Ti | 18 | 3.548 (3.20 to 3.70) | 3.401 (2.85 to 3.69) |

The surface stress f is the face's pull on the crystal along it. VASP printed these stresses for the slab's lowest point and then for the crystal, where a negative one is tension. x and y are those of the coordinates above, in which the surface cell's edges are (3.690, 0.000) and (1.845, 20.913) Å.

```
  Direction    XX          YY          ZZ          XY          YZ          ZX
  in kB      -4.25357   -12.18323    -1.49760     0.00000     0.87908    -0.00000

  Direction    XX          YY          ZZ          XY          YZ          ZX
  in kB     -11.87384    -8.89855    -9.44565     0.00000     1.00721     0.00000
```

With the slab's cell of 2624.4 Å³, and the 1441.5 Å³ that its atoms fill in the crystal, f = −0.01 (σ_slab V_slab − σ_crystal V_crystal)/2A in N/m. So f_xx = −0.01 × (−4.254 × 2624.4 − (−11.874) × 1441.5)/(2 × 77.17) = −0.39 N/m, and likewise f_yy = 1.24 and f_xy = 0.00. Its principal values are −0.39 and 1.24 N/m. A positive value means that the face would shrink, and each is the mean of the slab's two sides.

The error bar of this face's principal stresses, in N/m, is 0.015 for the mesh, as tested on (100). It leaves out the thickness and the held atoms.

By Tersoff and Hamann's rule, an STM's current follows the density of the states between the Fermi level and the bias, at the tip. The tip is set to follow the density that those states have on average 2.5 Å above the outermost atom, or 8 times their largest near 5 Å if that is more. From VASP's partial densities the program returned:

| States | Window on the slab's zero (eV) | Levels in it | Density followed (e/Å³) | Lowest and highest tip (Å) | Corrugation (Å) |
| --- | --- | --- | --- | --- | --- |
| filled | 1.18 to 1.68 | 97 | 1.37e−04 | 1.13 and 2.97 | 1.84 |
| empty | 1.68 to 2.18 | 92 | 2.15e−04 | 1.26 and 3.28 | 2.02 |

The tip is kept between −2.0 and 5 Å. An image that rests on few levels depends on the k-mesh.

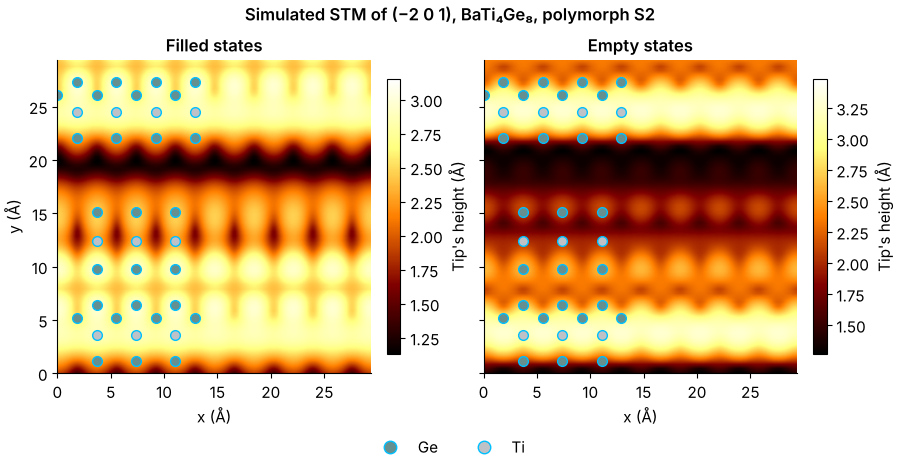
The (2 0 −1) slab's upper side, which is (−2 0 1), in a simulated constant-current STM, from its filled and empty states within 0.5 eV of the Fermi level. Heights are from the outermost atom, and the atoms within 1.2 Å of that are marked in the left half.

### What the slabs give

| Face | DFT (J/m²) | PET-MAD (J/m²) | Ratio | 2γ in DFT (meV/Å²) |
| --- | --- | --- | --- | --- |
| (100) | 0.711 | 0.764 | 0.93 | 88.8 |
| (201) | 1.336 | 1.433 | 0.93 | 166.8 |
| (2 0 −1) | 1.360 | 1.442 | 0.94 | 169.8 |

The errors of (100) in J/m² are 0.000 for further relaxation, 0.006 for the thickness and 0.001 for the mesh, which combine as √(0.000² + 0.006² + 0.001²) = 0.006. The errors of (201) in J/m² are 0.001 for further relaxation, 0.010 for the thickness and 0.001 for the mesh, which combine as √(0.001² + 0.010² + 0.001²) = 0.010. The errors of (2 0 −1) in J/m² are 0.013 for further relaxation, 0.028 for the thickness and 0.001 for the mesh, which combine as √(0.013² + 0.028² + 0.001²) = 0.031. The mesh's was found on (100), and is taken for every face. The error bars cover further relaxation, the thickness and the mesh. They don't cover the functional's own error.

The least work that parts the crystal along (100) is that of making two faces, 2γ = 1.422 J/m². A real crack takes more.

### Result

Of the 3 faces calculated in r²SCAN+rVV10, the lowest is (100) at 0.71 ± 0.01 J/m², with Ba outermost. Its cut breaks 24 Ba–Ge bonds and 6 Ba–Ba bonds in each surface cell. Making two such faces takes 2γ = 1.42 J/m², or 89 meV/Å². Next come (201) at 1.34 ± 0.01 and (2 0 −1) at 1.36 ± 0.03 J/m². PET-MAD gives 0.76, 1.43 and 1.44 for these. The error bars cover further relaxation, the thickness and the mesh. They don't cover the functional's own error. In PET-MAD the 12 faces run from 0.76 to 1.66 J/m².

By PET-MAD's energies the equilibrium crystal has the most area on (100) (37% of its area), (510) (18%) and (201) (15%), with a mean of 1.17 J/m².

### Limits

The faces are clean, in vacuum and at 0 K, and have the crystal's own composition. A rearrangement that one shake missed, a reconstruction in a larger cell, another termination or adsorbed molecules could lower them. The relaxation of (2 0 −1) ended with forces of up to 0.34 eV/Å. Its next step was expected to gain 0.013 J/m², and later ones could gain more. (2 0 −1) has one DFT point, at PET-MAD's geometry. The two sides of (100) differ, so its energy is their mean. The two sides of (201) differ, so its energy is their mean. The two sides of (2 0 −1) differ, so its energy is their mean. In PET-MAD an atom moves over 2 Å on (6 0 −1), which may be a reaction. DFT didn't check that, and the ranking depends on it.

Further known sources of error: the slab's atoms that were held still.

## Work function of BaTi₄Ge₈, polymorph S2

The slabs' levels are VASP's, in r²SCAN+rVV10.

### Set-up

The slabs are cut from polymorph S2, as DFT relaxed it. The slabs are those of the surface energies, with the same indices.

As it is calculated here, without spin or U, the crystal is a metal, so it has a work function and no band edges. That is the energy from the Fermi level to the vacuum just outside a face.

### The (100) face

The slab has 78 atoms in 1 repeat of the crystal, and as cut is 17.9 Å thick. No thicker one was run in DFT.

This is VASP's electrostatic energy of an electron, averaged over planes, on the slab's own zero. Each pair is a height above the slab's middle in Å and the energy in eV.

```
−16.34 4.301; −15.84 4.301; −15.34 4.302; −14.84 4.302; −14.34 4.303; −13.84 4.302; −13.34 4.300; −12.84 4.292; −12.34 4.276; −11.84 4.242; −11.34 4.177; −10.84 4.054; −10.34 3.827; −9.84 3.354; −9.34 1.962; −8.84 −1.200; −8.34 −2.976; −7.84 −2.496; −7.34 −2.186; −6.84 −0.387; −6.34 −0.734; −5.84 −1.478; −5.34 −3.004; −4.84 −9.770; −4.34 −6.991; −3.84 0.230; −3.34 −1.154; −2.84 −6.199; −2.34 −5.569; −1.84 −3.833; −1.34 1.362; −0.84 −4.310; −0.34 −11.663; 0.16 −5.654; 0.66 −2.402; 1.16 −0.658; 1.66 −3.912; 2.16 −9.917; 2.66 −9.738; 3.16 −0.049; 3.66 1.340; 4.16 −5.749; 4.66 −11.385; 5.16 −4.821; 5.66 −1.772; 6.16 −0.814; 6.66 −0.421; 7.16 −2.380; 7.66 −2.336; 8.16 −2.944; 8.66 −1.086; 9.16 2.027; 9.66 3.356; 10.16 3.830; 10.66 4.069; 11.16 4.205; 11.66 4.281; 12.16 4.323; 12.66 4.345; 13.16 4.356; 13.66 4.360; 14.16 4.362; 14.66 4.362; 15.16 4.362; 15.66 4.361; 16.16 4.361
```

The vacuum level, read 1.5 Å from the cell's edge, is 4.302 eV below the slab and 4.362 above it. It changes by 0.001 eV over the next 0.7 Å inward.

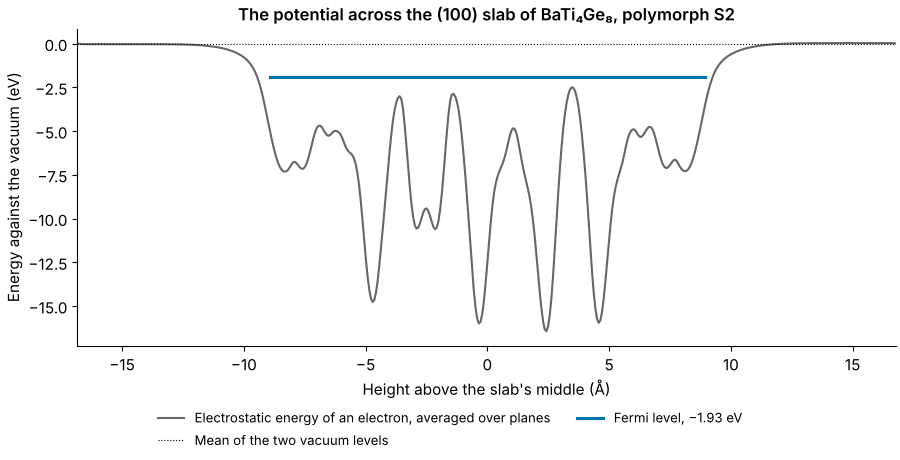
The potential across the (100) slab in r²SCAN+rVV10, with its Fermi level.

At each point of the relaxation the driver returned the mean vacuum level and the Fermi level, in eV.

| Point | Vacuum | Fermi level | Difference |
| --- | --- | --- | --- |
| 1 | 4.297 | 2.416 | 1.881 |
| 2 | 4.332 | 2.401 | 1.931 |

```
 E-fermi :   2.4011     XC(G=0):  -7.1624     alpha+bet : -7.1488
```

The slab's Fermi level is 2.401 eV, so its work function is 1.90 and 1.96 eV below and above.

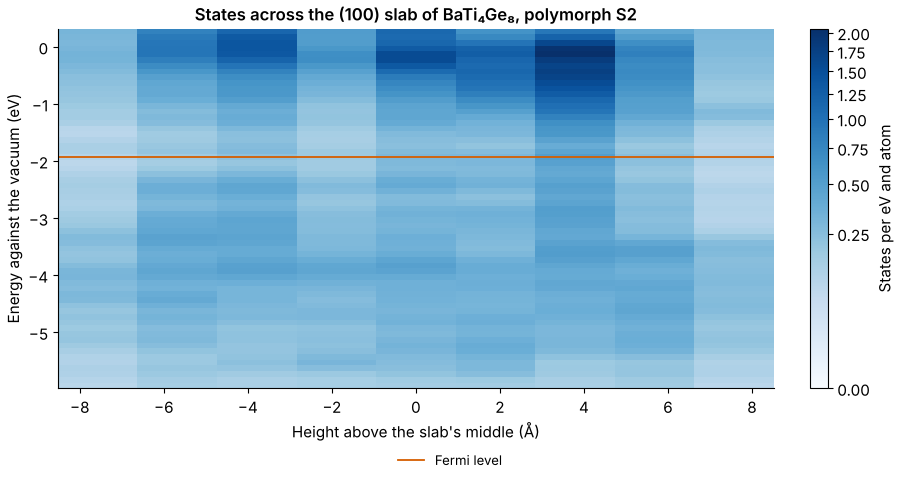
The density of states in slices across the (100) slab in r²SCAN+rVV10, counting only what lies within the atoms' spheres, with each atom shared between its two nearest slices. It comes from a 5×3×1 mesh with each level broadened by a Gaussian of 0.1 eV, so edges are blurred and a wide band can show false dips. The colour scale is stretched at its low end, so that faint states show.

### The (201) face

The slab has 78 atoms in 2 repeats of the crystal, and as cut is 18.2 Å thick. No thicker one was run in DFT.

This is VASP's electrostatic energy of an electron, averaged over planes, on the slab's own zero. Each pair is a height above the slab's middle in Å and the energy in eV.

```
−16.51 5.537; −16.01 5.538; −15.51 5.538; −15.01 5.539; −14.51 5.540; −14.01 5.541; −13.51 5.542; −13.01 5.542; −12.51 5.542; −12.01 5.539; −11.51 5.527; −11.01 5.480; −10.51 5.309; −10.01 4.721; −9.51 2.712; −9.01 −0.004; −8.51 −3.356; −8.01 −5.612; −7.51 −6.714; −7.01 −5.103; −6.51 −3.477; −6.01 −2.955; −5.51 −2.639; −5.01 −4.919; −4.51 −6.502; −4.01 −6.061; −3.51 −4.575; −3.01 −3.329; −2.51 −2.172; −2.01 −5.309; −1.51 −6.785; −1.01 −6.092; −0.51 −4.032; −0.01 −3.658; 0.49 −2.910; 0.99 −4.113; 1.49 −6.098; 1.99 −6.386; 2.49 −4.816; 2.99 −3.909; 3.49 −2.105; 3.99 −3.750; 4.49 −5.856; 4.99 −7.185; 5.49 −4.746; 5.99 −3.474; 6.49 −2.138; 6.99 −2.813; 7.49 −6.580; 7.99 −6.692; 8.49 −5.803; 8.99 −1.180; 9.49 2.415; 9.99 4.416; 10.49 5.245; 10.99 5.478; 11.49 5.545; 11.99 5.564; 12.49 5.569; 12.99 5.570; 13.49 5.570; 13.99 5.570; 14.49 5.569; 14.99 5.569; 15.49 5.568; 15.99 5.568; 16.49 5.567
```

The vacuum level, read 1.5 Å from the cell's edge, is 5.538 eV below the slab and 5.568 above it. It changes by 0.001 eV over the next 0.7 Å inward.

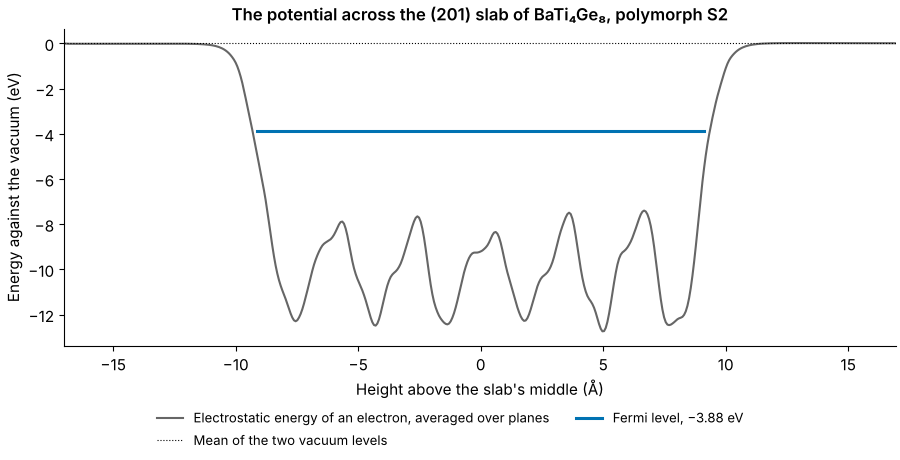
The potential across the (201) slab in r²SCAN+rVV10, with its Fermi level.

At each point of the relaxation the driver returned the mean vacuum level and the Fermi level, in eV.

| Point | Vacuum | Fermi level | Difference |
| --- | --- | --- | --- |
| 1 | 5.524 | 1.685 | 3.839 |
| 2 | 5.553 | 1.669 | 3.884 |

```
 E-fermi :   1.6690     XC(G=0):  -7.2288     alpha+bet : -7.3613
```

The slab's Fermi level is 1.669 eV, so its work function is 3.87 and 3.90 eV below and above.

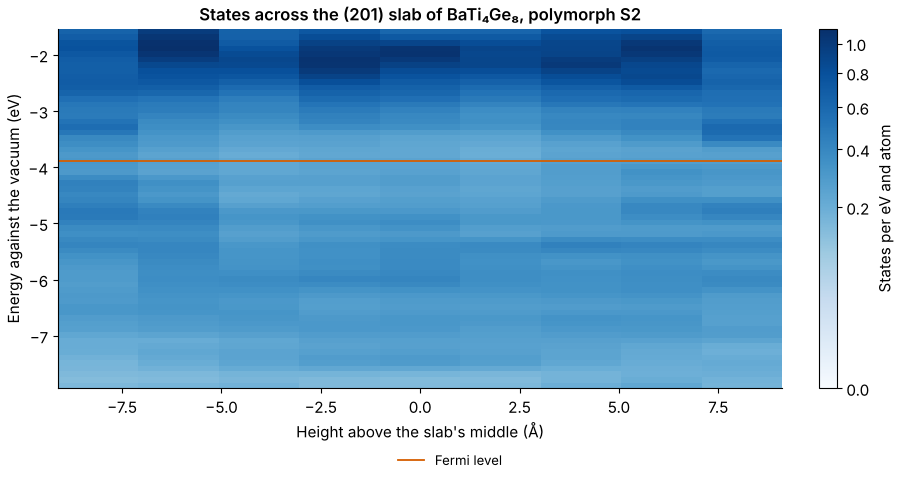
The density of states in slices across the (201) slab in r²SCAN+rVV10, counting only what lies within the atoms' spheres, with each atom shared between its two nearest slices. It comes from a 9×2×1 mesh with each level broadened by a Gaussian of 0.1 eV, so edges are blurred and a wide band can show false dips. The colour scale is stretched at its low end, so that faint states show.

### The (2 0 −1) face

The slab has 78 atoms in 2 repeats of the crystal, and as cut is 18.2 Å thick. No thicker one was run in DFT.

This is VASP's electrostatic energy of an electron, averaged over planes, on the slab's own zero. Each pair is a height above the slab's middle in Å and the energy in eV.

```
−16.50 5.630; −16.00 5.631; −15.50 5.634; −15.00 5.636; −14.50 5.640; −14.00 5.644; −13.50 5.647; −13.00 5.651; −12.50 5.653; −12.00 5.651; −11.50 5.635; −11.00 5.570; −10.50 5.339; −10.00 4.527; −9.50 2.263; −9.00 −1.628; −8.50 −5.376; −8.00 −7.050; −7.50 −6.051; −7.00 −3.302; −6.50 −2.624; −6.00 −4.437; −5.50 −5.323; −5.00 −6.735; −4.50 −5.219; −4.00 −3.486; −3.50 −2.332; −3.00 −3.867; −2.50 −4.651; −2.00 −6.885; −1.50 −6.009; −1.00 −3.900; −0.50 −2.222; 0.00 −3.662; 0.50 −3.622; 1.00 −5.968; 1.50 −6.872; 2.00 −5.457; 2.50 −2.498; 3.00 −3.806; 3.50 −4.951; 4.00 −6.351; 4.50 −6.101; 5.00 −4.913; 5.50 −2.329; 6.00 −2.799; 6.50 −3.572; 7.00 −5.613; 7.50 −6.994; 8.00 −5.215; 8.50 −3.295; 9.00 0.207; 9.50 2.775; 10.00 4.778; 10.50 5.347; 11.00 5.510; 11.50 5.555; 12.00 5.565; 12.50 5.565; 13.00 5.562; 13.50 5.558; 14.00 5.555; 14.50 5.551; 15.00 5.547; 15.50 5.545; 16.00 5.543; 16.50 5.541
```

The vacuum level, read 1.5 Å from the cell's edge, is 5.634 eV below the slab and 5.545 above it. It changes by 0.004 eV over the next 0.7 Å inward.

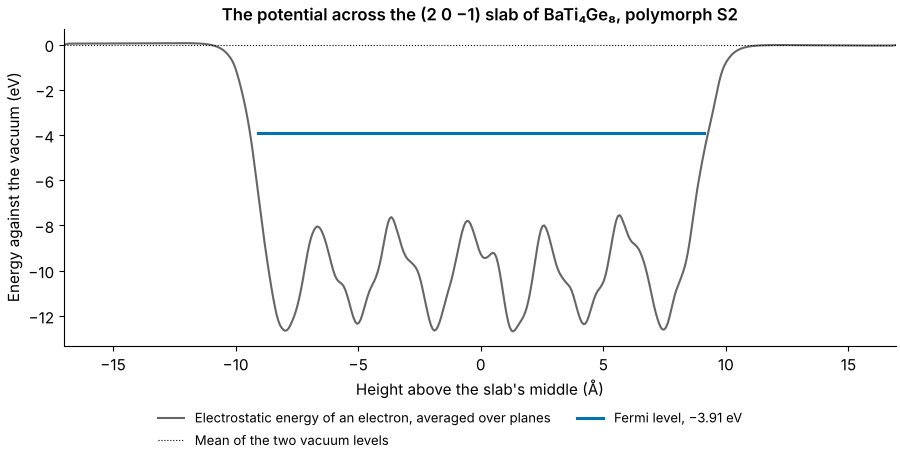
The potential across the (2 0 −1) slab in r²SCAN+rVV10, with its Fermi level.

```
 E-fermi :   1.6838     XC(G=0):  -7.2589     alpha+bet : -7.3958
```

The slab's Fermi level is 1.684 eV, so its work function is 3.95 and 3.86 eV below and above.

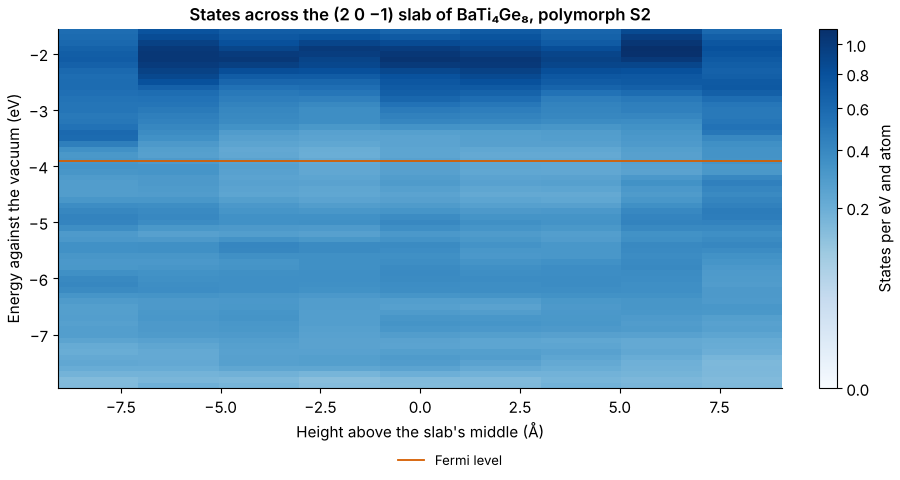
The density of states in slices across the (2 0 −1) slab in r²SCAN+rVV10, counting only what lies within the atoms' spheres, with each atom shared between its two nearest slices. It comes from a 9×2×1 mesh with each level broadened by a Gaussian of 0.1 eV, so edges are blurred and a wide band can show false dips. The colour scale is stretched at its low end, so that faint states show.

To test the mesh, the starting geometry of (100) is run on 5×3×1 and on 6×4×1. The Fermi level and the planar averages, on each in turn:

```
 E-fermi :   2.4161     XC(G=0):  -7.1554     alpha+bet : -7.1487

−15.34 4.261; −13.84 4.267; −12.34 4.247; −10.84 4.049; −9.34 2.131; −7.84 −2.579; −6.34 −0.770; −4.84 −9.751; −3.34 −1.158; −1.84 −3.818; −0.34 −11.646; 1.16 −0.641; 2.66 −9.720; 4.16 −5.946; 5.66 −1.636; 7.16 −2.526; 8.66 −0.860; 10.16 3.843; 11.66 4.262; 13.16 4.332; 14.66 4.335

 E-fermi :   2.4052     XC(G=0):  -7.1598     alpha+bet : -7.1484

−15.34 4.236; −13.84 4.237; −12.34 4.218; −10.84 4.030; −9.34 2.128; −7.84 −2.568; −6.34 −0.757; −4.84 −9.736; −3.34 −1.139; −1.84 −3.806; −0.34 −11.651; 1.16 −0.648; 2.66 −9.728; 4.16 −5.963; 5.66 −1.658; 7.16 −2.551; 8.66 −0.882; 10.16 3.844; 11.66 4.285; 13.16 4.369; 14.66 4.380
```

The work function is 4.297 − (2.416) = 1.881 eV on the first, and 4.308 − (2.405) = 1.903 on the second.

### Result and limits

In r²SCAN+rVV10 the work function is 1.90 and 1.96 eV on the two sides of (100), 3.87 and 3.90 eV on the two sides of (201) and 3.95 and 3.86 eV on the two sides of (2 0 −1). On (100) a finer mesh changes it by 0.02 eV. Where a face was relaxed in DFT, its error bar adds that to its last step's change in quadrature, and leaves out the slab's thickness and the functional. The faces are clean and in vacuum. Water, adsorbates or another termination add dipoles, which would move these levels. Spin–orbit coupling is left out. (2 0 −1) is at PET-MAD's geometry, and has no error bar.

## Adsorption of small molecules on BaTi₄Ge₈, polymorph S2

### Set-up

The slabs are cut from polymorph S2, as DFT relaxed it. Its indices are those of the surface energies.

The adsorption energy is E = E_both − E_slab − E_molecule, which is negative where the molecule binds. It bears on how the crystal takes to air, and on its use as a sensor or a catalyst.

The face is (100), on its best cut. It is the upper side of the (100) slab, whose other side differs and isn't searched. It is in a slab of 78 atoms whose surface cell is 7.38 by 10.92 Å at 90.0°, with one molecule in it. The sites are searched in PET-MAD, an open machine-learned potential trained on r²SCAN, with the D3 dispersion correction added. In each try the molecule is turned at random, lowered at a random place until it touches, and relaxed together with 21 of the slab's atoms. Those over 4 Å under the top are held. Water is also started split, as OH and H. A molecule counts as split if its own bonds have changed. After each try the molecule is taken away and the face relaxed again. If that lies over 0.05 eV under the clean face, the molecule has also set off a change of the face, and E_slab is the changed face's energy. A try doesn't count if it gains over 6 eV, if it only swaps an H with the slab, or if the molecule or a piece of it ends over 4.5 Å from the slab.

### The search

PET-MAD returned −472.2320 eV for the clean slab, and the following for the molecules alone.

| Molecule | Energy (eV) | Bonds (Å) |
| --- | --- | --- |
| H₂O | −15.3019 | O–H 0.96, O–H 0.96 |
| CO₂ | −24.7570 | C–O 1.16, C–O 1.16 |
| CO | −16.0395 | O–C 1.13 |
| NH₃ | −20.7768 | N–H 1.01, N–H 1.01, N–H 1.01 |

#### H₂O

The contacts are the shortest distance from each of the molecule's elements to the slab, and name the molecule's atom first. The height is its mean above the face's outermost atom.

| Started | Ended | Energy (eV) | E_slab (eV) | Adsorption energy (eV) | Its bonds (Å) | Closest contacts (Å) | Height (Å) | Face's largest move (Å) | Counts |
| --- | --- | --- | --- | --- | --- | --- | --- | --- | --- |
| split | split | −489.9654 | −472.2320 | −2.431 | O–H 0.96 | O–Ba 2.47, H–Ba 2.66 | 1.70 | 0.56 | yes |
| split | split | −489.9652 | −472.2320 | −2.431 | O–H 0.96 | O–Ba 2.48, H–Ba 2.65 | 1.71 | 0.55 | yes |
| split | split | −489.9598 | −472.2320 | −2.426 | O–H 0.96 | O–Ba 2.47, H–Ba 2.64 | 1.73 | 0.54 | yes |
| split | split | −489.9564 | −472.2320 | −2.423 | O–H 0.96 | H–Ba 2.48, O–Ba 2.67 | 1.56 | 0.59 | yes |
| split | split | −489.9563 | −472.2320 | −2.422 | O–H 0.96 | H–Ba 2.47, O–Ba 2.66 | 1.59 | 0.58 | yes |
| split | split | −489.9503 | −472.2320 | −2.416 | O–H 0.96 | H–Ba 2.59, O–Ba 2.65 | 1.50 | 0.68 | yes |
| split | split | −489.1222 | −472.2320 | −1.588 | O–H 0.96 | H–Ge 1.68, O–Ba 2.53 | 1.27 | 0.48 | yes |
| split | split | −489.1082 | −472.2320 | −1.574 | O–H 0.96 | H–Ge 1.70, O–Ba 2.53 | 1.27 | 0.30 | yes |
| split | split | −489.0091 | −472.2320 | −1.475 | O–H 0.96 | H–Ge 1.80, O–Ba 2.57 | 0.25 | 0.29 | yes |
| split | split | −488.9558 | −472.2320 | −1.422 | O–H 0.96 | H–Ge 1.72, O–Ba 2.55 | 1.04 | 0.36 | yes |
| split | split | −488.7553 | −472.2320 | −1.221 | O–H 0.96 | H–Ge 1.59, O–Ba 2.53 | 1.35 | 0.34 | yes |
| whole | whole | −488.3930 | −472.2320 | −0.859 | O–H 0.96, O–H 1.00 | H–Ge 2.44, O–Ba 2.87 | 1.65 | 0.07 | yes |
| whole | whole | −488.3924 | −472.2320 | −0.858 | O–H 0.96, O–H 1.00 | H–Ge 2.44, O–Ba 2.87 | 1.64 | 0.08 | yes |
| whole | whole | −488.3910 | −472.2320 | −0.857 | O–H 0.96, O–H 0.99 | H–Ge 2.45, O–Ba 2.86 | 1.66 | 0.09 | yes |
| whole | whole | −488.3896 | −472.2320 | −0.856 | O–H 0.96, O–H 1.00 | H–Ge 2.45, O–Ba 2.86 | 1.66 | 0.09 | yes |
| whole | whole | −488.3551 | −472.2320 | −0.821 | O–H 0.98, O–H 0.98 | H–Ge 2.56, O–Ba 2.90 | 0.53 | 0.15 | yes |
| whole | whole | −488.3415 | −472.2320 | −0.808 | O–H 0.96, O–H 0.98 | H–Ge 2.55, O–Ba 2.72 | 1.69 | 0.08 | yes |
| whole | whole | −488.3411 | −472.2320 | −0.807 | O–H 0.96, O–H 0.98 | H–Ge 2.54, O–Ba 2.72 | 1.68 | 0.06 | yes |
| whole | whole | −488.3112 | −472.2320 | −0.777 | O–H 0.97, O–H 0.97 | H–Ge 2.69, O–Ba 2.89 | 0.96 | 0.12 | yes |
| whole | whole | −488.1817 | −472.2320 | −0.648 | O–H 0.97, O–H 1.00 | H–Ge 2.39, O–Ba 2.94 | 1.58 | 0.08 | yes |
| whole | whole | −488.0386 | −472.2320 | −0.505 | O–H 0.96, O–H 0.97 | O–Ba 2.82, H–Ba 3.44 | 2.81 | 0.10 | yes |
| whole | whole | −488.0145 | −472.2320 | −0.481 | O–H 0.96, O–H 0.97 | O–Ba 2.84, H–Ba 3.40 | 3.10 | 0.08 | yes |
| whole | whole | −488.0102 | −472.2320 | −0.476 | O–H 0.96, O–H 0.97 | O–Ba 2.83, H–Ba 3.38 | 3.11 | 0.08 | yes |
| whole | whole | −487.9853 | −472.2320 | −0.451 | O–H 0.97, O–H 0.97 | O–Ba 2.80, H–Ba 3.17 | 2.58 | 0.05 | yes |
| whole | whole | −487.9808 | −472.2320 | −0.447 | O–H 0.97, O–H 0.97 | H–Ge 2.48, O–Ge 3.29 | 0.92 | 0.09 | yes, though still falling |
| split | split | −487.6864 | −472.2320 | −0.152 | O–H 0.97 | O–Ge 1.98, H–Ge 2.46 | −0.62 | 0.52 | yes |
| split | split | −487.5706 | −472.2320 | −0.037 | O–H 0.97 | H–Ge 1.56, O–Ge 1.98 | −0.25 | 0.46 | yes |
| split | split | −486.8790 | −472.2320 | 0.655 | O–H 0.96 | H–Ge 1.59, O–Ge 2.05 | 0.25 | 0.83 | yes |

#### CO₂

| Started | Ended | Energy (eV) | E_slab (eV) | Adsorption energy (eV) | Its bonds (Å) | Closest contacts (Å) | Height (Å) | Face's largest move (Å) | Counts |
| --- | --- | --- | --- | --- | --- | --- | --- | --- | --- |
| whole | whole | −499.3797 | −472.2320 | −2.391 | C–O 1.29, C–O 1.31 | O–Ba 2.55, C–Ba 2.82 | 1.37 | 0.45 | yes |
| whole | whole | −498.2825 | −472.2320 | −1.294 | C–O 1.26, C–O 1.26 | O–Ba 2.55, C–Ba 2.68 | 1.96 | 0.45 | yes |
| whole | whole | −498.2686 | −472.2320 | −1.280 | C–O 1.25, C–O 1.28 | C–Ge 2.15, O–Ba 2.65 | 0.74 | 0.39 | yes |
| whole | whole | −498.2683 | −472.2320 | −1.279 | C–O 1.25, C–O 1.28 | C–Ge 2.15, O–Ba 2.65 | 0.73 | 0.41 | yes |
| whole | whole | −497.5093 | −472.2320 | −0.520 | C–O 1.16, C–O 1.17 | O–Ba 4.31, C–Ba 5.31 | 4.43 | 0.05 | yes |
| whole | whole | −497.4991 | −472.2320 | −0.510 | C–O 1.16, C–O 1.17 | O–Ba 4.26, C–Ba 5.35 | 4.81 | 0.06 | yes |
| whole | whole | −497.4650 | −472.2320 | −0.476 | C–O 1.16, C–O 1.16 | O–Ba 3.25, C–Ge 3.68 | 1.84 | 0.04 | yes |
| whole | whole | −497.4444 | −472.2320 | −0.455 | C–O 1.16, C–O 1.16 | O–Ba 2.96, C–Ba 3.96 | 1.49 | 0.04 | yes |
| whole | whole | −497.3475 | −472.2320 | −0.359 | C–O 1.17, C–O 1.17 | C–Ba 4.34, O–Ba 4.46 | 3.95 | 0.03 | yes |
| whole | whole | −497.3415 | −472.2320 | −0.352 | C–O 1.16, C–O 1.17 | O–Ba 2.95, C–Ba 4.09 | 3.04 | 0.08 | yes |
| whole | whole | −497.2564 | −472.2320 | −0.267 | C–O 1.16, C–O 1.17 | O–Ba 2.97, C–Ba 3.77 | 2.60 | 0.05 | yes |
| whole | whole | −497.2426 | −472.2320 | −0.254 | C–O 1.16, C–O 1.17 | O–Ba 3.02, C–Ba 4.11 | 3.85 | 0.04 | yes |
| whole | whole | −497.2331 | −472.2320 | −0.244 | C–O 1.16, C–O 1.17 | O–Ba 3.08, C–Ba 4.15 | 3.64 | 0.07 | yes |
| whole | whole | −497.1908 | −472.2320 | −0.202 | C–O 1.17, C–O 1.18 | O–Ba 3.15, C–Ba 3.88 | 3.39 | 0.08 | yes |

#### CO

| Started | Ended | Energy (eV) | E_slab (eV) | Adsorption energy (eV) | Its bonds (Å) | Closest contacts (Å) | Height (Å) | Face's largest move (Å) | Counts |
| --- | --- | --- | --- | --- | --- | --- | --- | --- | --- |
| whole | whole | −489.1426 | −472.2320 | −0.871 | O–C 1.19 | C–Ba 2.79, O–Ba 2.95 | 1.44 | 0.15 | yes |
| whole | whole | −489.1260 | −472.2320 | −0.855 | O–C 1.21 | O–Ba 2.77, C–Ba 2.80 | 1.52 | 0.15 | yes |
| whole | whole | −488.8576 | −472.2320 | −0.586 | O–C 1.15 | C–Ba 2.92, O–Ba 3.56 | 2.01 | 0.06 | yes |
| whole | whole | −488.8517 | −472.2320 | −0.580 | O–C 1.16 | C–Ba 2.88, O–Ba 3.20 | 1.74 | 0.08 | yes |
| whole | whole | −488.7866 | −472.2320 | −0.515 | O–C 1.14 | C–Ba 2.95, O–Ge 4.05 | 1.90 | 0.04 | yes |
| whole | whole | −488.7726 | −472.2320 | −0.501 | O–C 1.14 | C–Ba 2.98, O–Ba 4.12 | 2.14 | 0.05 | yes |
| whole | whole | −488.7197 | −472.2320 | −0.448 | O–C 1.14 | C–Ba 3.01, O–Ba 3.70 | 1.18 | 0.07 | yes |
| whole | whole | −488.7029 | −472.2320 | −0.431 | O–C 1.15 | C–Ba 2.95, O–Ba 4.05 | 2.27 | 0.12 | yes, though still falling |
| whole | whole | −488.7000 | −472.2320 | −0.429 | O–C 1.13 | C–Ba 3.05, O–Ba 4.18 | 2.70 | 0.06 | yes |
| whole | whole | −488.6961 | −472.2320 | −0.425 | O–C 1.13 | C–Ba 3.05, O–Ba 4.18 | 2.70 | 0.07 | yes |
| whole | whole | −488.6859 | −472.2320 | −0.414 | O–C 1.14 | C–Ba 3.00, O–Ba 4.13 | 3.10 | 0.06 | yes |
| whole | whole | −488.6822 | −472.2320 | −0.411 | O–C 1.14 | C–Ba 3.01, O–Ge 3.80 | 1.77 | 0.07 | yes |
| whole | whole | −488.4360 | −472.2320 | −0.165 | O–C 1.14 | C–Ba 3.59, O–Ba 3.81 | 3.39 | 0.03 | yes |
| whole | whole | −488.4238 | −472.2320 | −0.152 | O–C 1.14 | O–Ba 3.36, C–Ba 3.40 | 2.16 | 0.05 | yes |

#### NH₃

| Started | Ended | Energy (eV) | E_slab (eV) | Adsorption energy (eV) | Its bonds (Å) | Closest contacts (Å) | Height (Å) | Face's largest move (Å) | Counts |
| --- | --- | --- | --- | --- | --- | --- | --- | --- | --- |
| whole | whole | −493.8358 | −472.2320 | −0.827 | N–H 1.01, N–H 1.02, N–H 1.02 | N–Ba 2.93, H–Ge 3.07 | 1.51 | 0.08 | yes |
| whole | whole | −493.8087 | −472.2320 | −0.800 | N–H 1.01, N–H 1.02, N–H 1.02 | H–Ge 2.76, N–Ba 2.92 | 1.92 | 0.09 | yes |
| whole | whole | −493.8075 | −472.2320 | −0.799 | N–H 1.01, N–H 1.01, N–H 1.02 | H–Ge 2.74, N–Ba 2.91 | 1.94 | 0.07 | yes |
| whole | whole | −493.8046 | −472.2320 | −0.796 | N–H 1.01, N–H 1.02, N–H 1.02 | H–Ge 2.89, N–Ba 2.93 | 1.85 | 0.09 | yes |
| whole | whole | −493.8004 | −472.2320 | −0.792 | N–H 1.01, N–H 1.02, N–H 1.02 | H–Ge 2.83, N–Ba 2.91 | 1.88 | 0.06 | yes |
| whole | whole | −493.7991 | −472.2320 | −0.790 | N–H 1.01, N–H 1.02, N–H 1.02 | N–Ba 2.95, H–Ge 3.12 | 1.78 | 0.09 | yes |
| whole | whole | −493.7984 | −472.2320 | −0.790 | N–H 1.01, N–H 1.02, N–H 1.02 | H–Ge 2.79, N–Ba 2.91 | 1.91 | 0.08 | yes |
| whole | whole | −493.7819 | −472.2320 | −0.773 | N–H 1.01, N–H 1.02, N–H 1.02 | H–Ge 2.76, N–Ba 2.90 | 1.80 | 0.08 | yes |
| whole | whole | −493.7676 | −472.2320 | −0.759 | N–H 1.01, N–H 1.01, N–H 1.02 | H–Ge 2.86, N–Ba 2.96 | 2.03 | 0.08 | yes |
| whole | whole | −493.7585 | −472.2320 | −0.750 | N–H 1.01, N–H 1.01, N–H 1.02 | N–Ba 2.92, H–Ge 3.01 | 1.95 | 0.08 | yes |
| whole | whole | −493.7143 | −472.2320 | −0.705 | N–H 1.02, N–H 1.02, N–H 1.02 | N–Ba 2.94, H–Ge 2.94 | 1.01 | 0.12 | yes |
| whole | whole | −493.6851 | −472.2320 | −0.676 | N–H 1.01, N–H 1.02, N–H 1.02 | H–Ge 2.82, N–Ba 2.97 | 1.96 | 0.11 | yes |
| whole | whole | −493.4900 | −472.2320 | −0.481 | N–H 1.01, N–H 1.02, N–H 1.02 | N–Ba 3.02, H–Ba 3.32 | 2.76 | 0.08 | yes |
| whole | whole | −493.4393 | −472.2320 | −0.431 | N–H 1.01, N–H 1.02, N–H 1.02 | H–Ge 2.93, N–Ba 3.67 | 1.53 | 0.05 | yes |

For the most strongly bound try, H₂O, split, E = −489.9654 − (−472.2320) − (−15.3019) = −2.431 eV. The whole search took 10 minutes on a machine with 60 CPU cores.

### Result

| Molecule | PET-MAD (eV) | Closest contacts (Å) |
| --- | --- | --- |
| H₂O, split | −2.43 | O–Ba 2.47, H–Ba 2.66 |
| CO₂ | −2.39 | O–Ba 2.55, C–Ba 2.82 |
| CO | −0.87 | C–Ba 2.79, O–Ba 2.95 |
| H₂O | −0.86 | H–Ge 2.44, O–Ba 2.87 |
| NH₃ | −0.83 | N–Ba 2.93, H–Ge 3.07 |

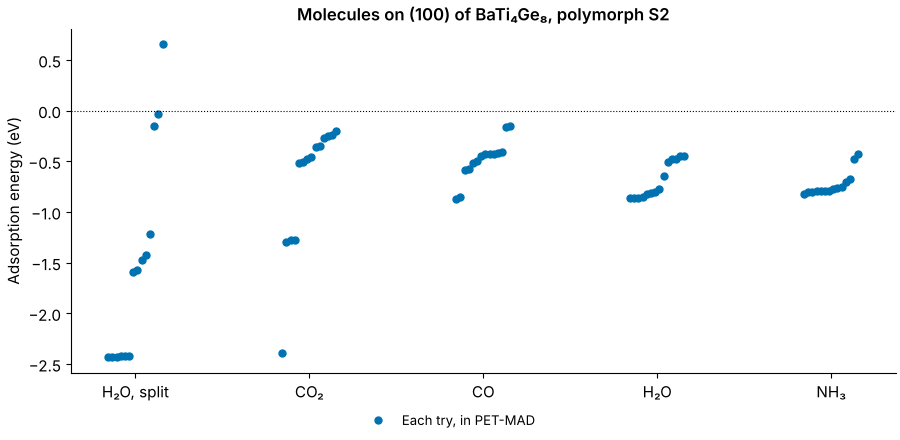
The adsorption energy at the end of each try that counts. Below zero the molecule is bound.

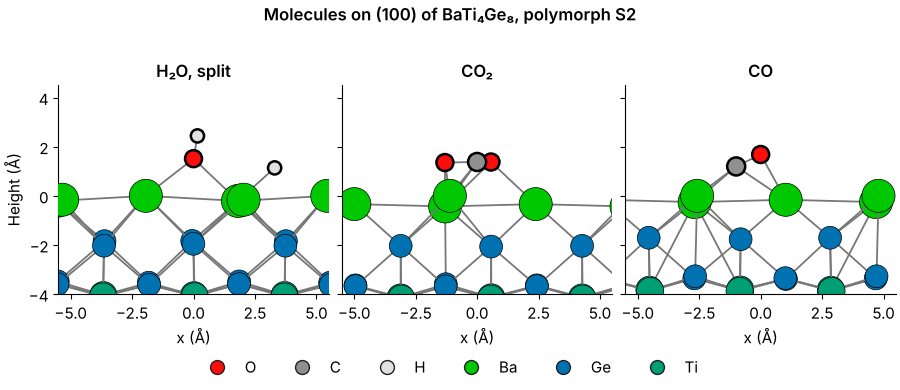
The geometries of the most strongly bound molecules in PET-MAD, seen along y, with a slice of the slab 7.2 Å deep. The molecule's atoms have heavy outlines and are drawn in front, and heights are from the face's outermost atom, which can lie outside the slice.

### Limits

These are static energies at 0 K for one molecule in each cell, with no zero-point energy or entropy. No barrier to splitting was calculated, and a search from random starts can miss the lowest site. Molecules with a spin, such as O₂, were left out, as PET-MAD has none. No try has a value in DFT, so these have no error bar.
